# Simulated properties of ErAs3O9, polymorph S6

The nominal charges in ErAs3O9 are Er +3, As +5 and O -2. A structure search gave the polymorphs and their orderings their names. “The learned potential” is the interatomic potential of that search. Our DFT code, like VASP, is a plane-wave DFT code. r²SCAN+EpsX is a hybrid whose share of exact exchange is set by the crystal's calculated ε∞. These logs supplement a report on the compound, whose other calculations supply the inputs that aren't derived here.

S6, an ordered state, as relaxed in r²SCAN+rVV10 with no U, in fractional coordinates:
P-3m1; a 8.357, b 8.357, c 9.715, α 90.0, β 90.0, γ 120.0
Er 1a 0.000 0.000 0.000
Er 2d 0.667 0.333 0.004
Er 1b 0.000 0.000 0.500
As 12j 0.335 0.337 0.255
O 6i 0.456 0.544 0.139
O 6i 0.207 0.793 0.355
O 6i 0.543 0.457 0.351
O 6i 0.124 0.876 0.142
O 6i 0.585 0.793 0.856
O 6i 0.756 0.878 0.646
Er has 6 O at 2.26–2.27 Å; As has 6 O at 1.78–1.88 Å.
By those neighbours, no two Er share an anion; the As polyhedra share edges with one another and form sheets. All the bonds between cations and anions together form a three-dimensional network.

A calculation below may use another cell or other axes, or relax the structure again.

## Magnetism of ErAs3O9, polymorph S6

These runs look for the magnetic ground state. They fix a Hubbard U, try several fillings of the open shells, and go on to compare spin orders where there are any to compare.

Starting structure, polymorph S6, as r²SCAN+rVV10 relaxed it
atoms  volume (Å³ an atom)
52     11.301

Our DFT code, linear response in r²SCAN+U, polymorph S6, in a first state, with U in = Er 4.0 eV, cell repeated 1×1×1
Crystal: 52 atoms, lattice volume = 587.628 Å³
Er (atom 48 and its equivalents): n₀ = 10.9969, χ₀ = -0.0127 eV⁻¹, χ = -0.0126 eV⁻¹, U = 0.696 eV
Er (atom 49 and its equivalents): n₀ = 10.9964, χ₀ = -0.0127 eV⁻¹, χ = -0.0125 eV⁻¹, U = 0.712 eV
Er (atom 51 and its equivalents): n₀ = 10.9959, χ₀ = -0.0123 eV⁻¹, χ = -0.0122 eV⁻¹, U = 0.841 eV

Mean energy of the shell's filled levels (eV), polymorph S6, and the U at which r²SCAN+U meets HSE06: U in + (HSE06 − at U in) / (at U in + 1 − at U in)
element  measured from                      HSE06   at U in  at U in + 1  U (eV)
Er       the mean of the filled O p levels  -0.885  -1.242   -1.795       3.35

Our DFT code, linear response in r²SCAN+U, polymorph S6, in the lowest state of the search below, with U in = Er 3.35 eV, cell repeated 1×1×1
Crystal: 52 atoms, lattice volume = 587.628 Å³
Er (atom 48 and its equivalents): n₀ = 10.9997, χ₀ = -0.0144 eV⁻¹, χ = -0.0142 eV⁻¹, U = 0.552 eV
Er (atom 49 and its equivalents): n₀ = 10.9992, χ₀ = -0.0143 eV⁻¹, χ = -0.0142 eV⁻¹, U = 0.548 eV
Er (atom 50 and its equivalents): n₀ = 10.9992, χ₀ = -0.0143 eV⁻¹, χ = -0.0142 eV⁻¹, U = 0.548 eV
Er (atom 51 and its equivalents): n₀ = 10.9985, χ₀ = -0.0138 eV⁻¹, χ = -0.0137 eV⁻¹, U = 0.622 eV

Mean energy of the shell's filled levels (eV), polymorph S6, and the U at which r²SCAN+U meets HSE06: U in + (HSE06 − at U in) / (at U in + 1 − at U in)
element  measured from                      HSE06   at U in  at U in + 1  U (eV)
Er       the mean of the filled O p levels  -0.885  -0.881   -1.437       3.36

U by element, polymorph S6. The U used comes from the state before the last search, as the mean over that element's sites, and the last column is how far it moves when recalculated in that search's lowest state
element  U used (eV)  from              change (eV)
Er       3.35         matched to HSE06  0.01

Occupation-matrix control in r²SCAN+U, polymorph S6, Er with 11 electrons: 63 of 63 starts converged, and the lowest 40 end within 1 meV an ion of each other.

above lowest (eV an ion)  gap (eV)  moments (μB)
0.0000                    4.17      Er |m| 2.97 to 2.97

Our DFT code, U-ramping in r²SCAN+U, polymorph S6 (some columns)
ramp step   1: up U = 0.0000 eV  F+E_penalty+E_count = -127241.59184344 eV  (n_scf = 69, accepted)
ramp step   2: up U = 0.2500 eV  F+E_penalty+E_count = -127241.48302505 eV  (n_scf = 16, accepted)
ramp step   3: up U = 0.5000 eV  F+E_penalty+E_count = -127241.37540783 eV  (n_scf = 16, accepted)
ramp step   4: up U = 1.0000 eV  F+E_penalty+E_count = -127241.16354601 eV  (n_scf = 18, accepted)
ramp step   5: up U = 1.5000 eV  F+E_penalty+E_count = -127240.95582825 eV  (n_scf = 17, accepted)
ramp step   6: up U = 2.2500 eV  F+E_penalty+E_count = -127240.65119729 eV  (n_scf = 18, accepted)
ramp step   7: up U = 3.0000 eV  F+E_penalty+E_count = -127240.35392510 eV  (n_scf = 18, accepted)
ramp step   8: up U = 3.3500 eV  F+E_penalty+E_count = -127240.21744784 eV  (n_scf = 15, accepted)

The routes to the ground state at that U, polymorph S6. Each is named for its start, which the run is free to leave. The fillings tried have the nominal charge's count of electrons, or one within an electron of it. Where none of them beat the state that the search began with, an element's lowest filling is that state's
route                          E (eV)         gap (eV)  moments (μB)
lowest of all                  -127242.11103  4.17      Er +2.97,+2.97,+2.97,+2.97
each element's lowest filling  -127242.11102  4.17      Er +2.97,+2.97,+2.97,+2.97
Our code's search              -127240.15985  0.0       Er +2.94,+2.97,+2.97,+2.97
U-ramping                      -127240.20435  0.0       Er +2.94,+2.97,+2.97,+2.97

Unlike fillings after relaxation of the cell and atoms in r²SCAN+U+D4, polymorph S6. The spin orders are calculated on filling 1
state      atoms  volume (Å³ an atom)  space group  E (eV)         gap (eV)  moments (μB)
filling 1  52     11.397               P-3m1        -127247.05308  4.196     Er +2.97,+2.97,+2.97,+2.97
filling 2  52     11.397               P-3m1        -127247.05308  4.196     Er +2.97,+2.97,+2.97,+2.97

The primitive cell to which the supercells and wavevectors below refer, and its spins, polymorph S6
a =   8.3533   0.0009  -0.0018  (Å; length 8.353)
b =  -4.1759   7.2349   0.0009  (Å; length 8.354)
c =  -0.0021   0.0001   9.8055  (Å; length 9.806)
element  fractional position   moment (μB)
Er       0.0006 0.0003 0.9998  +2.97
Er       0.6671 0.3337 0.0036  +2.97
Er       0.3337 0.6669 0.9961  +2.97
Er       0.0003 0.0003 0.5000  +2.97

Collinear spin orders in r²SCAN+U, polymorph S6, with the occupation matrices held (which in tests changed such energies by up to about a third): the lowest 12 of 12, each against parallel spins in its own supercell (rows of the matrix on the primitive cell)
supercell    spins     above parallel (meV a primitive cell)  gap (eV)
100/010/001  uuud      -0.012                                 4.21
100/010/002  uuudduud  -0.009                                 4.21
100/010/002  uuududdu  -0.005                                 4.21
100/010/002  uuuduudd  -0.005                                 4.21
100/010/001  uddu      -0.004                                 4.21
100/010/002  uuduuddu  -0.002                                 4.21
100/010/001  uudu      0.002                                  4.21
100/010/001  uudd      0.003                                  4.21
100/010/002  uudduddd  0.005                                  4.21
100/010/002  uuuuddud  0.006                                  4.21
100/010/001  uddd      0.008                                  4.21
100/010/002  uuuuuddd  0.010                                  4.21

The order that is called the lowest from here on, polymorph S6
uuud in 100/010/001

Heisenberg fit, E = −Σ J s·s′ over pairs of unit spins within 7.71 Å, polymorph S6: 12 orders, rms energy 0.007 meV, rms miss of an order that is left out 0.001 meV
pair   distance (Å)  pairs a cell  J (meV)  error (meV)
Er–Er  4.82–4.83     9             0.001    0.000
Er–Er  4.90–4.90     2             0.000    0.000
Er–Er  6.85–6.85     6             -0.001   0.000
Er–Er  6.90–6.91     6             0.000    0.000

Our DFT code, HSE06, polymorph S6, the lowest order, run in supercell 100/010/001
Crystal: 52 atoms, lattice volume = 592.637 Å³
Magnetization: 6.0000 μB (245.0000 up, 239.0000 down)
Absolute magnetization: 12.0653 μB (∫|ρ↑−ρ↓|, with the PAW one-centre terms)
E sigma→0 (E₀):  -127053.684509 eV

Our DFT code, HSE06, polymorph S6, a rival (uuuu in 100/010/001), run in supercell 100/010/001
Crystal: 52 atoms, lattice volume = 592.637 Å³
Magnetization: 12.0000 μB (248.0000 up, 236.0000 down)
Absolute magnetization: 12.0631 μB (∫|ρ↑−ρ↓|, with the PAW one-centre terms)
E sigma→0 (E₀):  -127053.684512 eV

That rival above the lowest order, polymorph S6. It is the closest among the orders that fit one supercell with the lowest, kept their moments before the hybrid and differ from it in the fitted pairs' alignments. The hybrid's difference is rounded to a hundredth of a meV
functional  meV a primitive cell
r²SCAN+U    0.012
HSE06       -0.000
other orders that lie below that rival in r²SCAN+U and weren't run in HSE06: 5, the nearest within 0.003 meV of the lowest

No Monte Carlo for polymorph S6, as the fit doesn't determine the couplings: the orders' rms energy is under a tenth of a meV
range of the orders' energies, a spin, over k_B (K): 0.0645

The lowest order after its own relaxation in r²SCAN+U+D4, polymorph S6
state         atoms  volume (Å³ an atom)  space group  E (eV)         gap (eV)  moments (μB)
lowest order  52     11.397               P-3m1        -127247.05309  4.196     Er +2.97,+2.97,+2.97,-2.97



Our DFT code, the run with spin–orbit coupling, polymorph S6. Fully relativistic potentials give this energy a zero of its own.
r²SCAN+U gives a shell that isn't half full too little orbital moment, in an f shell by several times, so its orbital and total moments here are unreliable
Magnetization: |M| = 5.9068 μB,  M = (+5.9068, -0.0000, -0.0000) μB
E sigma→0 (E₀):  -127116.769827 eV
--- Hubbard shell moments (per corrected site; Tr N in electrons; μ in μ_B) ---
  shell 0 (Er): Tr N=10.9998  μ_S=(+2.8994, -0.0000, -0.0000)  μ_L=(+0.9658, -0.0000, +0.0000)  μ=(+3.8652, -0.0000, +0.0000)
  shell 1 (Er): Tr N=10.9993  μ_S=(+2.8997, -0.0000, -0.0000)  μ_L=(+0.9659, -0.0000, +0.0000)  μ=(+3.8656, -0.0000, +0.0000)
  shell 2 (Er): Tr N=10.9993  μ_S=(+2.8996, -0.0000, -0.0000)  μ_L=(+0.9658, -0.0000, +0.0000)  μ=(+3.8654, -0.0000, +0.0000)
  shell 3 (Er): Tr N=10.9949  μ_S=(-2.8986, +0.0000, -0.0000)  μ_L=(-1.0584, +0.0002, +0.0001)  μ=(-3.9570, +0.0002, +0.0001)

Our DFT code, high-frequency dielectric tensor by linear response in HSE06, polymorph S6, and the hybrid's share of exact exchange
  3.616    0.000   -0.000
  0.000    3.617    0.000
 -0.000    0.000    3.050
3 / trace = 3 / 10.283 = 0.292
Our DFT code warned that the k-mesh looks too coarse for this response.

On the structure relaxed in r2SCAN+EpsX+D4, polymorph S6 (52 atoms, P-3m1, 11.1 Å³ an atom). The gaps are between the points of a coarse k-mesh, and so are upper limits
method and order                E (eV)         gap (eV)  net moment (μB)  moments (μB)
r2SCAN+EpsX+D4, lowest order    -127202.00869  7.541     6.0              Er +2.98,+2.98,+2.98,-2.98
r2SCAN+EpsX+D4, parallel spins  -127202.00868  7.533     12.0             Er +2.98,+2.98,+2.98,+2.98
HSE06+D4, lowest order          -127064.36735  5.895     6.0              Er +2.97,+2.97,+2.97,-2.97

The lowest order's own cell after that relaxation, and its moments over 0.3 μB, polymorph S6
a =   8.2610  -0.0000  -0.0002  (Å; length 8.261)
b =  -4.1305   7.1543   0.0002  (Å; length 8.261)
c =  -0.0002   0.0001   9.7658  (Å; length 9.766)
element  fractional position   moment (μB)
Er       0.0005 0.0003 0.9999  +2.98
Er       0.6671 0.3337 0.0035  +2.98
Er       0.3338 0.6670 0.9962  +2.98
Er       0.0004 0.0003 0.4999  -2.98

### Limits

An order is the lowest only among the collinear ones that were tried, and on the one state of the open shells that they started from. Any temperature is for classical spins with fitted couplings. For an open f shell that isn't half filled, those leave out the shell's large anisotropy, and the temperature is no prediction.

## Charges and bonding of ErAs3O9 in polymorph S6

It is one ordered structure, in space group P-3m1.

Bader's analysis divides space at the surfaces across which the electron density has no gradient, so that each nucleus has a basin. The basins were found in the density of all electrons, rebuilt from the projector-augmented waves, with the weights of Yu and Trinkle in critic2. The smooth valence density was then added up in them, since a grid can't resolve the cusps at the nuclei.

The cell has 52 atoms, and these vectors in Å, which fix the axes x, y and z and all fractional coordinates: a₁ = (8.3574, 0.0000, 0.0000); a₂ = (-4.1787, 7.2377, 0.0000); a₃ = (0.0000, 0.0000, 9.7148). The 4f electrons of Er are kept in the core, so their levels, moments and transitions are left out. The density is that of r²SCAN+rVV10 in VASP at 600 eV, on a 3×3×2 mesh of k-points, and is tabulated on a grid of 120×120×144 points.

```
       N       E                     dE             d eps       ncg     rms          rms(c)
DAV:   1    -0.612105022955E+03   -0.61211E+03   -0.11246E+01  5272   0.190E+01    0.388E+00
DAV:   2    -0.612173291484E+03   -0.68269E-01   -0.11548E+00  5704   0.478E+00    0.224E+00
DAV:   3    -0.612162913552E+03    0.10378E-01   -0.21346E-01  5888   0.278E+00    0.829E-01
DAV:   4    -0.612162126280E+03    0.78727E-03   -0.35151E-02  5328   0.125E+00    0.479E-01
DAV:   5    -0.612159510497E+03    0.26158E-02   -0.12677E-02  5888   0.668E-01    0.680E-02
DAV:   6    -0.612159792094E+03   -0.28160E-03   -0.32118E-03  5528   0.294E-01    0.542E-02
DAV:   7    -0.612159861463E+03   -0.69369E-04   -0.44639E-04  4784   0.118E-01    0.256E-02
DAV:   8    -0.612159862341E+03   -0.87813E-06   -0.10862E-04  3800   0.670E-02
   1 F= -.61215986E+03 E0= -.61215986E+03  d E =-.409960E-41
```

This is critic2's table, with the atoms in order of atomic number. Volumes are in bohr³, each of 0.14818 Å³. The last column has the valence electrons in each basin, and the columns cp, ncp and mult, which label the sites, aren't used. Nor are Pop and Lap, the sums of the whole density and its Laplacian, which the cusps spoil.

```
* Integrated atomic properties
# Integrable properties 1 to 4
# Id   cp   ncp   Name  Z   mult     Volume            Pop             Lap          electrons
  1    1    1      O    8   --   8.24608280E+01  9.25232665E+00 -1.30227541E+00  7.24258533E+00
  2    2    1      O    8   --   8.24595556E+01  9.25227027E+00  3.38282634E+02  7.24252871E+00
  3    3    1      O    8   --   8.24559141E+01  9.25224809E+00  3.38037441E+02  7.24250693E+00
  4    4    2      O    8   --   9.64657999E+01  9.17721912E+00  1.74655326E+02  7.14575833E+00
  5    5    2      O    8   --   9.64564103E+01  9.17714322E+00 -2.00907733E+02  7.14568260E+00
  6    6    2      O    8   --   9.64631937E+01  9.17715741E+00 -2.01627964E+02  7.14569672E+00
  7    7    3      O    8   --   9.74017693E+01  9.10466800E+00  7.91700008E+00  7.12544462E+00
  8    8    3      O    8   --   9.73910061E+01  9.10460640E+00  1.82061246E+02  7.12538275E+00
  9    9    3      O    8   --   9.74060164E+01  9.10463619E+00  1.83145312E+02  7.12541250E+00
  10   10   4      O    8   --   8.15980425E+01  9.23077621E+00 -1.13169918E+01  7.23753284E+00
  11   11   4      O    8   --   8.15950122E+01  9.23070526E+00 -4.86836125E+01  7.23746168E+00
  12   12   4      O    8   --   8.15937232E+01  9.23069844E+00 -4.88689171E+01  7.23745523E+00
  13   13   5      O    8   --   8.15849620E+01  9.26708311E+00 -6.62284074E+01  7.23288858E+00
  14   14   5      O    8   --   8.15842264E+01  9.26708130E+00 -6.56799125E+01  7.23288700E+00
  15   15   5      O    8   --   8.15864755E+01  9.26713627E+00 -3.15793076E+02  7.23294222E+00
  16   16   6      O    8   --   8.24939390E+01  9.23099239E+00  3.51509199E+01  7.23043277E+00
  17   17   6      O    8   --   8.24905159E+01  9.23096429E+00  3.37675707E+01  7.23040517E+00
  18   18   6      O    8   --   8.24972904E+01  9.23107466E+00 -2.70669919E+02  7.23051520E+00
  19   19   2      O    8   --   9.64657999E+01  9.17721912E+00  1.74655325E+02  7.14575833E+00
  20   20   2      O    8   --   9.64564103E+01  9.17714322E+00 -2.00907733E+02  7.14568260E+00
  21   21   2      O    8   --   9.64631937E+01  9.17715741E+00 -2.01627964E+02  7.14569672E+00
  22   22   1      O    8   --   8.24608280E+01  9.25232665E+00 -1.30227542E+00  7.24258533E+00
  23   23   1      O    8   --   8.24595556E+01  9.25227027E+00  3.38282634E+02  7.24252871E+00
  24   24   1      O    8   --   8.24559141E+01  9.25224809E+00  3.38037441E+02  7.24250693E+00
  25   25   4      O    8   --   8.15980425E+01  9.23077621E+00 -1.13169906E+01  7.23753284E+00
  26   26   4      O    8   --   8.15950122E+01  9.23070526E+00 -4.86836111E+01  7.23746168E+00
  27   27   4      O    8   --   8.15937232E+01  9.23069844E+00 -4.88689156E+01  7.23745523E+00
  28   28   3      O    8   --   9.74017693E+01  9.10466800E+00  7.91699998E+00  7.12544462E+00
  29   29   3      O    8   --   9.73910061E+01  9.10460640E+00  1.82061246E+02  7.12538275E+00
  30   30   3      O    8   --   9.74060164E+01  9.10463619E+00  1.83145312E+02  7.12541250E+00
  31   31   6      O    8   --   8.24939390E+01  9.23099239E+00  3.51509188E+01  7.23043277E+00
  32   32   6      O    8   --   8.24905159E+01  9.23096429E+00  3.37675695E+01  7.23040517E+00
  33   33   6      O    8   --   8.24972904E+01  9.23107466E+00 -2.70669919E+02  7.23051520E+00
  34   34   5      O    8   --   8.15849620E+01  9.26708311E+00 -6.62284075E+01  7.23288858E+00
  35   35   5      O    8   --   8.15842264E+01  9.26708130E+00 -6.56799124E+01  7.23288700E+00
  36   36   5      O    8   --   8.15864755E+01  9.26713627E+00 -3.15793076E+02  7.23294222E+00
  37   37   7      As   33  --   4.01513509E+01  2.88366962E+01 -1.83614036E+00  1.21389561E+01
  38   38   7      As   33  --   4.01511602E+01  2.88366925E+01  1.16568473E-02  1.21389526E+01
  39   39   7      As   33  --   4.01510099E+01  2.88366850E+01 -2.35008284E+01  1.21389450E+01
  40   40   7      As   33  --   4.01522520E+01  2.88367096E+01  3.46556123E-01  1.21389696E+01
  41   41   7      As   33  --   4.01522914E+01  2.88367131E+01 -1.83093569E+00  1.21389729E+01
  42   42   7      As   33  --   4.01521222E+01  2.88367008E+01 -2.30573136E+01  1.21389607E+01
  43   43   7      As   33  --   4.01522520E+01  2.88367096E+01  3.46556108E-01  1.21389696E+01
  44   44   7      As   33  --   4.01522914E+01  2.88367131E+01 -1.83093570E+00  1.21389729E+01
  45   45   7      As   33  --   4.01521222E+01  2.88367008E+01 -2.30573136E+01  1.21389607E+01
  46   46   7      As   33  --   4.01513509E+01  2.88366962E+01 -1.83614037E+00  1.21389561E+01
  47   47   7      As   33  --   4.01511602E+01  2.88366925E+01  1.16567455E-02  1.21389526E+01
  48   48   7      As   33  --   4.01510099E+01  2.88366850E+01 -2.35008284E+01  1.21389450E+01
  49   49   8      Er   68  --   8.75651391E+01  1.67099241E+03  3.31200054E+00  6.77018932E+00
  50   50   9      Er   68  --   8.80056493E+01  6.49346614E+01 -5.27426947E-01  6.76385759E+00
  51   51   9      Er   68  --   8.80056493E+01  6.49346614E+01 -5.27426941E-01  6.76385759E+00
  52   52   10     Er   68  --   8.81392283E+01  1.67096909E+03 -2.64004198E+01  6.74755139E+00
------------------------------------------------------------------------------------------------
  Sum                            3.96550540E+03  4.14944880E+03 -1.22555299E-08  4.32000008E+02
```

critic2 took 5.4 s, reading the grids included, with 16 threads (AMD EPYC).

The basins hold 432.000 of the cell's 432 valence electrons, and fill 587.63 of its 587.63 Å³. An atom's charge is the valence count that the calculation gives it, less the electrons N in its basin. Its radius is that of a sphere of the basin's volume.

| Site | Atoms | Fractional position | Valence | N | Charge (e) | Volume (Å³) | Radius (Å) |
| --- | --- | --- | --- | --- | --- | --- | --- |
| Er1 | 1 | 0.000 0.000 0.000 | 9 | 6.770 | +2.230 | 12.98 | 1.46 |
| Er2 | 2 | 0.667 0.333 0.004 | 9 | 6.764 | +2.236 | 13.04 | 1.46 |
| Er3 | 1 | 0.000 0.000 0.500 | 9 | 6.748 | +2.252 | 13.06 | 1.46 |
| As | 12 | 0.335 0.337 0.255 | 15 | 12.139 | +2.861 | 5.95 | 1.12 |
| O1 | 6 | 0.456 0.544 0.139 | 6 | 7.243 | -1.243 | 12.22 | 1.43 |
| O2 | 6 | 0.207 0.793 0.355 | 6 | 7.146 | -1.146 | 14.29 | 1.51 |
| O3 | 6 | 0.543 0.457 0.351 | 6 | 7.125 | -1.125 | 14.43 | 1.51 |
| O4 | 6 | 0.124 0.876 0.142 | 6 | 7.237 | -1.237 | 12.09 | 1.42 |
| O5 | 6 | 0.585 0.793 0.856 | 6 | 7.233 | -1.233 | 12.09 | 1.42 |
| O6 | 6 | 0.756 0.878 0.646 | 6 | 7.230 | -1.230 | 12.22 | 1.43 |

For an error bar the charges were found again in r²SCAN with lighter settings: 500 eV, a 2×2×1 mesh, a grid of 100×100×120 points and no rVV10.

```
* Integrated atomic properties
# Integrable properties 1 to 4
# Id   cp   ncp   Name  Z   mult     Volume            Pop             Lap          electrons
  1    1    1      O    8   --   8.24470860E+01  9.18783496E+00 -1.07626560E+01  7.24436077E+00
  2    2    1      O    8   --   8.24357189E+01  9.18766878E+00 -1.85833083E+02  7.24419581E+00
  3    3    1      O    8   --   8.24373838E+01  9.18768146E+00 -1.82364787E+02  7.24420840E+00
  4    4    2      O    8   --   9.64567238E+01  9.05871301E+00 -1.38034646E+02  7.14528419E+00
  5    5    2      O    8   --   9.64411873E+01  9.05857484E+00  3.85820860E+02  7.14514628E+00
  6    6    2      O    8   --   9.64581681E+01  9.05865294E+00  3.68771571E+02  7.14522403E+00
  7    7    3      O    8   --   9.73782422E+01  9.10453837E+00  8.65616362E-02  7.12449503E+00
  8    8    3      O    8   --   9.73583001E+01  9.10438855E+00 -4.84594032E+02  7.12434538E+00
  9    9    3      O    8   --   9.73790082E+01  9.10445963E+00 -5.00893781E+02  7.12441650E+00
  10   10   4      O    8   --   8.16002023E+01  9.23219099E+00  2.49901796E+00  7.23930890E+00
  11   11   4      O    8   --   8.15928260E+01  9.23207742E+00  2.68721651E+02  7.23919608E+00
  12   12   4      O    8   --   8.15917206E+01  9.23206987E+00  2.67668561E+02  7.23918872E+00
  13   13   5      O    8   --   8.15575969E+01  9.20149660E+00 -5.73136436E+01  7.23418451E+00
  14   14   5      O    8   --   8.15585073E+01  9.20150866E+00 -5.48695830E+01  7.23419674E+00
  15   15   5      O    8   --   8.15680499E+01  9.20166111E+00  2.01130489E+02  7.23434854E+00
  16   16   6      O    8   --   8.24419575E+01  9.17665447E+00 -1.54442549E+02  7.23131810E+00
  17   17   6      O    8   --   8.24441315E+01  9.17665540E+00 -1.54513551E+02  7.23131926E+00
  18   18   6      O    8   --   8.24528951E+01  9.17679271E+00  3.86875726E+02  7.23145552E+00
  19   19   2      O    8   --   9.64567238E+01  9.05871301E+00 -1.38034647E+02  7.14528419E+00
  20   20   2      O    8   --   9.64411873E+01  9.05857484E+00  3.85820860E+02  7.14514628E+00
  21   21   2      O    8   --   9.64581681E+01  9.05865294E+00  3.68771571E+02  7.14522403E+00
  22   22   1      O    8   --   8.24470860E+01  9.18783496E+00 -1.07626560E+01  7.24436077E+00
  23   23   1      O    8   --   8.24357189E+01  9.18766878E+00 -1.85833083E+02  7.24419581E+00
  24   24   1      O    8   --   8.24373838E+01  9.18768146E+00 -1.82364787E+02  7.24420840E+00
  25   25   4      O    8   --   8.16002023E+01  9.23219099E+00  2.49902810E+00  7.23930890E+00
  26   26   4      O    8   --   8.15928260E+01  9.23207742E+00  2.68721661E+02  7.23919608E+00
  27   27   4      O    8   --   8.15917206E+01  9.23206987E+00  2.67668571E+02  7.23918872E+00
  28   28   3      O    8   --   9.73782422E+01  9.10453837E+00  8.65616461E-02  7.12449503E+00
  29   29   3      O    8   --   9.73583001E+01  9.10438855E+00 -4.84594032E+02  7.12434538E+00
  30   30   3      O    8   --   9.73790082E+01  9.10445963E+00 -5.00893781E+02  7.12441650E+00
  31   31   6      O    8   --   8.24419575E+01  9.17665447E+00 -1.54442536E+02  7.23131810E+00
  32   32   6      O    8   --   8.24441315E+01  9.17665540E+00 -1.54513538E+02  7.23131926E+00
  33   33   6      O    8   --   8.24528951E+01  9.17679271E+00  3.86875739E+02  7.23145552E+00
  34   34   5      O    8   --   8.15575969E+01  9.20149660E+00 -5.73136437E+01  7.23418451E+00
  35   35   5      O    8   --   8.15585073E+01  9.20150866E+00 -5.48695830E+01  7.23419674E+00
  36   36   5      O    8   --   8.15680499E+01  9.20166111E+00  2.01130489E+02  7.23434854E+00
  37   37   7      As   33  --   4.01710484E+01  2.85322522E+01 -3.06827563E+00  1.21371174E+01
  38   38   7      As   33  --   4.01718346E+01  2.85322613E+01  7.80745729E+00  1.21371264E+01
  39   39   7      As   33  --   4.01720263E+01  2.85322531E+01  3.49234168E+01  1.21371181E+01
  40   40   7      As   33  --   4.01706784E+01  2.85322423E+01  8.36907970E+00  1.21371077E+01
  41   41   7      As   33  --   4.01693585E+01  2.85322187E+01 -3.07316235E+00  1.21370841E+01
  42   42   7      As   33  --   4.01701262E+01  2.85322200E+01  3.42635168E+01  1.21370853E+01
  43   43   7      As   33  --   4.01706784E+01  2.85322423E+01  8.36907972E+00  1.21371077E+01
  44   44   7      As   33  --   4.01693585E+01  2.85322187E+01 -3.07316235E+00  1.21370841E+01
  45   45   7      As   33  --   4.01701262E+01  2.85322200E+01  3.42635168E+01  1.21370853E+01
  46   46   7      As   33  --   4.01710484E+01  2.85322522E+01 -3.06827563E+00  1.21371174E+01
  47   47   7      As   33  --   4.01718346E+01  2.85322613E+01  7.80745728E+00  1.21371264E+01
  48   48   7      As   33  --   4.01720263E+01  2.85322531E+01  3.49234168E+01  1.21371181E+01
  49   49   8      Er   68  --   8.76869328E+01  2.84491963E+03 -7.61836701E+01  6.76920901E+00
  50   50   9      Er   68  --   8.81377370E+01  5.89248884E+01  7.40029782E+00  6.76313381E+00
  51   51   9      Er   68  --   8.81377370E+01  5.89248884E+01  7.40029781E+00  6.76313381E+00
  52   52   10     Er   68  --   8.82934379E+01  2.84489549E+03 -1.29653133E+01  6.74683835E+00
------------------------------------------------------------------------------------------------
  Sum                            3.96550540E+03  6.47981903E+03 -1.01242463E-08  4.31999978E+02
```

critic2 took 1.7 s, reading the grids included, with 16 threads (AMD EPYC).

Then they were found with those settings in the hybrid HSE06.

```
       N       E                     dE             d eps       ncg     rms          rms(c)
DAV:   1    -0.432308544337E+03   -0.43231E+03   -0.15506E+01  1350   0.210E+01    0.749E+00
DAV:   2    -0.432462588999E+03   -0.15404E+00   -0.12838E+00  1440   0.502E+00    0.577E+00
DAV:   3    -0.432449314736E+03    0.13274E-01   -0.10624E-01  1410   0.123E+00    0.421E+00
DAV:   4    -0.432436999371E+03    0.12315E-01   -0.88417E-03  1470   0.377E-01    0.306E+00
DAV:   5    -0.432429068103E+03    0.79313E-02   -0.13711E-03   780   0.232E-01    0.223E+00
DAV:   6    -0.432424597576E+03    0.44705E-02   -0.98847E-04   660   0.207E-01    0.164E+00
DAV:   7    -0.432422286423E+03    0.23112E-02   -0.24391E-03  1080   0.230E-01    0.116E+00
DAV:   8    -0.432421022502E+03    0.12639E-02   -0.53523E-04   660   0.189E-01    0.861E-01
DAV:   9    -0.432420379479E+03    0.64302E-03   -0.10460E-03   780   0.166E-01    0.617E-01
DAV:  10    -0.432420015295E+03    0.36418E-03   -0.27812E-04   630   0.149E-01    0.452E-01
DAV:  11    -0.432419820015E+03    0.19528E-03   -0.29375E-04   570   0.130E-01    0.325E-01
DAV:  12    -0.432419719090E+03    0.10092E-03   -0.21483E-04   480   0.130E-01    0.234E-01
DAV:  13    -0.432419670249E+03    0.48841E-04   -0.19856E-04   480   0.121E-01    0.168E-01
DAV:  14    -0.432419650007E+03    0.20243E-04   -0.16316E-04   480   0.108E-01
   1 F= -.43241965E+03 E0= -.43241965E+03  d E =-.105335E-36
```

```
* Integrated atomic properties
# Integrable properties 1 to 4
# Id   cp   ncp   Name  Z   mult     Volume            Pop             Lap          electrons
  1    1    1      O    8   --   8.26881135E+01  9.20745739E+00 -1.09139739E+01  7.26397434E+00
  2    2    1      O    8   --   8.26880418E+01  9.20748862E+00 -1.89243430E+02  7.26400678E+00
  3    3    1      O    8   --   8.26880434E+01  9.20748764E+00 -1.89216701E+02  7.26400606E+00
  4    4    2      O    8   --   9.67650829E+01  9.07816170E+00 -2.06755689E+02  7.16502876E+00
  5    5    2      O    8   --   9.67584365E+01  9.07809420E+00  3.43904432E+02  7.16496193E+00
  6    6    2      O    8   --   9.67584316E+01  9.07809316E+00  3.43913169E+02  7.16496126E+00
  7    7    3      O    8   --   9.76270229E+01  9.12287702E+00 -9.43757451E-01  7.14319435E+00
  8    8    3      O    8   --   9.76223043E+01  9.12285851E+00 -3.28482194E+02  7.14317667E+00
  9    9    3      O    8   --   9.76223371E+01  9.12286102E+00 -3.28444723E+02  7.14317866E+00
  10   10   4      O    8   --   8.18460794E+01  9.25236652E+00  2.97014172E+01  7.25947180E+00
  11   11   4      O    8   --   8.18465162E+01  9.25241716E+00  2.70998045E+02  7.25952271E+00
  12   12   4      O    8   --   8.18465076E+01  9.25241781E+00  2.70990478E+02  7.25952319E+00
  13   13   5      O    8   --   8.17924543E+01  9.22101950E+00 -5.63574644E+01  7.25374444E+00
  14   14   5      O    8   --   8.17924490E+01  9.22101896E+00 -5.63870299E+01  7.25374450E+00
  15   15   5      O    8   --   8.17932237E+01  9.22099191E+00  1.92324154E+02  7.25371628E+00
  16   16   6      O    8   --   8.26152784E+01  9.19441030E+00 -1.83916317E+02  7.24921289E+00
  17   17   6      O    8   --   8.26152621E+01  9.19440951E+00 -1.83920936E+02  7.24921296E+00
  18   18   6      O    8   --   8.26217588E+01  9.19449376E+00  3.21338139E+02  7.24929575E+00
  19   19   2      O    8   --   9.67651687E+01  9.07816303E+00 -2.06841814E+02  7.16503017E+00
  20   20   2      O    8   --   9.67584975E+01  9.07809400E+00  3.43856948E+02  7.16496224E+00
  21   21   2      O    8   --   9.67585071E+01  9.07809416E+00  3.43902728E+02  7.16496213E+00
  22   22   1      O    8   --   8.26882099E+01  9.20745938E+00 -1.09196725E+01  7.26397586E+00
  23   23   1      O    8   --   8.26881471E+01  9.20748991E+00 -1.89212149E+02  7.26400805E+00
  24   24   1      O    8   --   8.26881391E+01  9.20749067E+00 -1.89210949E+02  7.26400884E+00
  25   25   4      O    8   --   8.18461025E+01  9.25236755E+00  2.96855502E+01  7.25947279E+00
  26   26   4      O    8   --   8.18465210E+01  9.25241755E+00  2.70978490E+02  7.25952341E+00
  27   27   4      O    8   --   8.18465214E+01  9.25241755E+00  2.70978852E+02  7.25952326E+00
  28   28   3      O    8   --   9.76270360E+01  9.12287646E+00 -9.41034869E-01  7.14319410E+00
  29   29   3      O    8   --   9.76223299E+01  9.12285908E+00 -3.28438698E+02  7.14317759E+00
  30   30   3      O    8   --   9.76223326E+01  9.12286018E+00 -3.28453664E+02  7.14317819E+00
  31   31   6      O    8   --   8.26152919E+01  9.19441003E+00 -1.83949435E+02  7.24921271E+00
  32   32   6      O    8   --   8.26152831E+01  9.19441028E+00 -1.83920257E+02  7.24921255E+00
  33   33   6      O    8   --   8.26217607E+01  9.19449341E+00  3.21349732E+02  7.24929519E+00
  34   34   5      O    8   --   8.17925636E+01  9.22101992E+00 -5.63706482E+01  7.25374487E+00
  35   35   5      O    8   --   8.17925470E+01  9.22101906E+00 -5.63572812E+01  7.25374442E+00
  36   36   5      O    8   --   8.17933317E+01  9.22099157E+00  1.92322857E+02  7.25371638E+00
  37   37   7      As   33  --   3.94934335E+01  2.84819186E+01 -3.21380138E+00  1.20856931E+01
  38   38   7      As   33  --   3.94917413E+01  2.84818846E+01 -8.37207816E+00  1.20856586E+01
  39   39   7      As   33  --   3.94934862E+01  2.84818944E+01  1.75316491E+01  1.20856679E+01
  40   40   7      As   33  --   3.94917086E+01  2.84818815E+01 -8.38252543E+00  1.20856565E+01
  41   41   7      As   33  --   3.94934224E+01  2.84819180E+01 -3.21365796E+00  1.20856927E+01
  42   42   7      As   33  --   3.94934789E+01  2.84818927E+01  1.75231264E+01  1.20856672E+01
  43   43   7      As   33  --   3.94916888E+01  2.84818748E+01 -8.37336655E+00  1.20856530E+01
  44   44   7      As   33  --   3.94934047E+01  2.84819140E+01 -3.21353930E+00  1.20856900E+01
  45   45   7      As   33  --   3.94934554E+01  2.84818885E+01  1.75326759E+01  1.20856646E+01
  46   46   7      As   33  --   3.94934435E+01  2.84819236E+01 -3.21372159E+00  1.20856947E+01
  47   47   7      As   33  --   3.94917341E+01  2.84818867E+01 -8.38400666E+00  1.20856585E+01
  48   48   7      As   33  --   3.94934881E+01  2.84818970E+01  1.75222368E+01  1.20856682E+01
  49   49   8      Er   68  --   8.75308404E+01  2.84490159E+03 -1.01902798E+02  6.74978584E+00
  50   50   9      Er   68  --   8.79764160E+01  5.89051464E+01  6.88215717E+00  6.74351643E+00
  51   51   9      Er   68  --   8.79770842E+01  5.89051615E+01  6.88162317E+00  6.74352363E+00
  52   52   10     Er   68  --   8.81309402E+01  2.84487716E+03 -1.26511468E+01  6.72721149E+00
------------------------------------------------------------------------------------------------
  Sum                            3.96550540E+03  6.47982969E+03 -3.90472543E-09  4.31999978E+02
```

The error bar is the root of the sum of the squares of the two changes in each element's mean. It covers the settings and the choice between these two functionals, and not the choice of how to divide space.

| Element | First run (e) | Lighter settings (e) | HSE06 (e) | ± |
| --- | --- | --- | --- | --- |
| Er | +2.239 | +2.239 | +2.259 | 0.020 |
| As | +2.861 | +2.863 | +2.914 | 0.051 |
| O | -1.202 | -1.203 | -1.222 | 0.019 |

Hirshfeld's rule divides space otherwise. It shares the density at each point among the atoms in proportion to their free, neutral densities, and usually gives smaller charges. Here it was applied to the smooth valence density of the first run.

```
* Integrated atomic properties
# Integrable properties 1 to 4
# Id   cp   ncp   Name  Z   mult     Volume            Pop             Lap          electrons
  1    1    1      O    8   --   5.32766973E+01  8.29875847E+00 -2.45501523E+00  6.30693422E+00
  2    2    1      O    8   --   5.32765984E+01  8.29875062E+00 -2.45695826E+00  6.30692599E+00
  3    3    1      O    8   --   5.32765984E+01  8.29875062E+00 -2.45695829E+00  6.30692599E+00
  4    4    2      O    8   --   6.75294479E+01  8.27947662E+00 -2.11922027E+00  6.27943792E+00
  5    5    2      O    8   --   6.75295458E+01  8.27948142E+00 -2.10841640E+00  6.27944295E+00
  6    6    2      O    8   --   6.75295452E+01  8.27948141E+00 -2.10841653E+00  6.27944294E+00
  7    7    3      O    8   --   6.94685532E+01  8.22576116E+00 -2.01781945E+00  6.27867567E+00
  8    8    3      O    8   --   6.94685022E+01  8.22577076E+00 -2.02765556E+00  6.27868588E+00
  9    9    3      O    8   --   6.94685010E+01  8.22577075E+00 -2.02765591E+00  6.27868587E+00
  10   10   4      O    8   --   5.29265616E+01  8.28501164E+00 -1.91592693E+00  6.30909560E+00
  11   11   4      O    8   --   5.29264990E+01  8.28500757E+00 -1.92681019E+00  6.30909137E+00
  12   12   4      O    8   --   5.29264990E+01  8.28500757E+00 -1.92681032E+00  6.30909137E+00
  13   13   5      O    8   --   5.29944585E+01  8.31880396E+00 -2.44983868E+00  6.30305811E+00
  14   14   5      O    8   --   5.29944585E+01  8.31880395E+00 -2.44983873E+00  6.30305810E+00
  15   15   5      O    8   --   5.29944731E+01  8.31880376E+00 -2.45702782E+00  6.30305783E+00
  16   16   6      O    8   --   5.40070457E+01  8.27547104E+00 -1.90311014E+00  6.29611146E+00
  17   17   6      O    8   --   5.40070455E+01  8.27547104E+00 -1.90311030E+00  6.29611146E+00
  18   18   6      O    8   --   5.40069738E+01  8.27546501E+00 -1.87958858E+00  6.29610467E+00
  19   19   2      O    8   --   6.75294479E+01  8.27947662E+00 -2.11922027E+00  6.27943792E+00
  20   20   2      O    8   --   6.75295458E+01  8.27948142E+00 -2.10841640E+00  6.27944295E+00
  21   21   2      O    8   --   6.75295452E+01  8.27948141E+00 -2.10841653E+00  6.27944294E+00
  22   22   1      O    8   --   5.32766973E+01  8.29875847E+00 -2.45501523E+00  6.30693422E+00
  23   23   1      O    8   --   5.32765984E+01  8.29875062E+00 -2.45695826E+00  6.30692599E+00
  24   24   1      O    8   --   5.32765984E+01  8.29875062E+00 -2.45695829E+00  6.30692599E+00
  25   25   4      O    8   --   5.29265616E+01  8.28501164E+00 -1.91592693E+00  6.30909560E+00
  26   26   4      O    8   --   5.29264990E+01  8.28500757E+00 -1.92681019E+00  6.30909137E+00
  27   27   4      O    8   --   5.29264990E+01  8.28500757E+00 -1.92681032E+00  6.30909137E+00
  28   28   3      O    8   --   6.94685532E+01  8.22576116E+00 -2.01781945E+00  6.27867567E+00
  29   29   3      O    8   --   6.94685022E+01  8.22577076E+00 -2.02765556E+00  6.27868588E+00
  30   30   3      O    8   --   6.94685010E+01  8.22577075E+00 -2.02765591E+00  6.27868587E+00
  31   31   6      O    8   --   5.40070457E+01  8.27547104E+00 -1.90311014E+00  6.29611146E+00
  32   32   6      O    8   --   5.40070455E+01  8.27547104E+00 -1.90311030E+00  6.29611146E+00
  33   33   6      O    8   --   5.40069738E+01  8.27546501E+00 -1.87958858E+00  6.29610467E+00
  34   34   5      O    8   --   5.29944585E+01  8.31880396E+00 -2.44983868E+00  6.30305811E+00
  35   35   5      O    8   --   5.29944585E+01  8.31880395E+00 -2.44983873E+00  6.30305810E+00
  36   36   5      O    8   --   5.29944731E+01  8.31880376E+00 -2.45702782E+00  6.30305783E+00
  37   37   7      As   33  --   9.92899271E+01  3.11065675E+01  5.42451995E+00  1.43199204E+01
  38   38   7      As   33  --   9.92900101E+01  3.11065728E+01  5.44074981E+00  1.43199260E+01
  39   39   7      As   33  --   9.92898363E+01  3.11065644E+01  5.43785543E+00  1.43199171E+01
  40   40   7      As   33  --   9.92900094E+01  3.11065728E+01  5.44074976E+00  1.43199260E+01
  41   41   7      As   33  --   9.92899271E+01  3.11065675E+01  5.42451986E+00  1.43199204E+01
  42   42   7      As   33  --   9.92898369E+01  3.11065644E+01  5.43785548E+00  1.43199171E+01
  43   43   7      As   33  --   9.92900094E+01  3.11065728E+01  5.44074976E+00  1.43199260E+01
  44   44   7      As   33  --   9.92899271E+01  3.11065675E+01  5.42451986E+00  1.43199204E+01
  45   45   7      As   33  --   9.92898369E+01  3.11065644E+01  5.43785548E+00  1.43199171E+01
  46   46   7      As   33  --   9.92899271E+01  3.11065675E+01  5.42451995E+00  1.43199204E+01
  47   47   7      As   33  --   9.92900101E+01  3.11065728E+01  5.44074981E+00  1.43199260E+01
  48   48   7      As   33  --   9.92898363E+01  3.11065644E+01  5.43785543E+00  1.43199171E+01
  49   49   8      Er   68  --   1.64453288E+02  1.67256081E+03  6.88065567E-01  8.39623031E+00
  50   50   9      Er   68  --   1.67019424E+02  6.64952184E+01  5.20046315E+00  8.38293458E+00
  51   51   9      Er   68  --   1.67019424E+02  6.64952184E+01  5.20046315E+00  8.38293458E+00
  52   52   10     Er   68  --   1.74318162E+02  1.67251903E+03  8.78862732E-01  8.35897983E+00
------------------------------------------------------------------------------------------------
  Sum                            3.96550540E+03  4.14944880E+03 -4.00391891E-08  4.32000008E+02
```

critic2 took 17.7 s, reading the grids included, with 16 threads (AMD EPYC).

| Element | Valence | Mean N | Hirshfeld charge (e) | Bader charge (e) |
| --- | --- | --- | --- | --- |
| Er | 9 | 8.380 | +0.620 | +2.239 |
| As | 15 | 14.320 | +0.680 | +2.861 |
| O | 6 | 6.296 | -0.296 | -1.202 |

The nominal charges are oxidation states that were assumed with the composition, and not calculated, so they need not be this structure's. Against them the mean Bader charges are Er +2.24 for +3 (75%), As +2.86 for +5 (57%) and O -1.20 for -2 (60%).

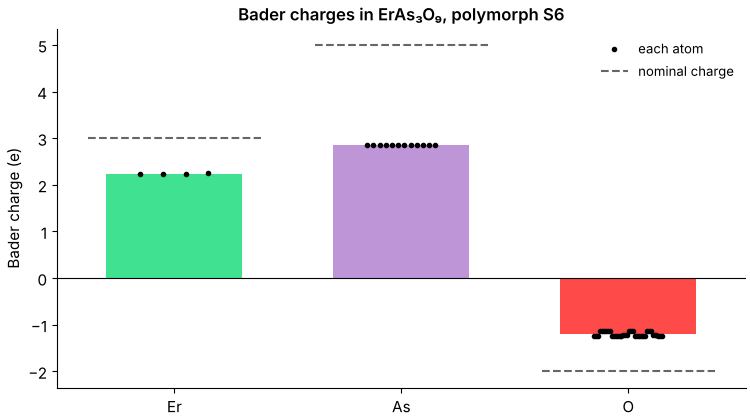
The Bader charge of each atom (dots) and each element's mean (bars), with the assumed nominal charges (dashed).

Neighbours are pairs with no third atom in the sphere that they span, and within 1.2 times either atom's nearest distance, with each distance scaled by the two covalent radii. A contact with under a fifth of the density of the densest one between the same elements is left out, as is one whose line dips twice. Along each pair's straight line the density of all electrons was interpolated, and its least value found. That lies close to the bond critical point of an unbent bond. It is low where closed shells touch, and higher where electrons are shared. Its place divides the distance into two radii.

| Pair | Distance (Å) | In the cell | Least density (e/Å³) | First radius (Å) | Second radius (Å) |
| --- | --- | --- | --- | --- | --- |
| As–O3 | 1.777 | 12 | 1.166 | 0.84 | 0.94 |
| As–O2 | 1.784 | 12 | 1.147 | 0.84 | 0.95 |
| As–O6 | 1.839 | 12 | 0.994 | 0.86 | 0.97 |
| As–O5 | 1.875 | 12 | 0.926 | 0.88 | 0.99 |
| As–O1 | 1.877 | 12 | 0.919 | 0.88 | 0.99 |
| As–O4 | 1.884 | 12 | 0.909 | 0.89 | 1.00 |
| Er2–O1 | 2.256 | 6 | 0.463 | 1.20 | 1.06 |
| Er1–O4 | 2.259 | 6 | 0.458 | 1.20 | 1.06 |
| Er3–O6 | 2.264 | 6 | 0.450 | 1.20 | 1.06 |
| Er2–O5 | 2.273 | 6 | 0.444 | 1.20 | 1.07 |

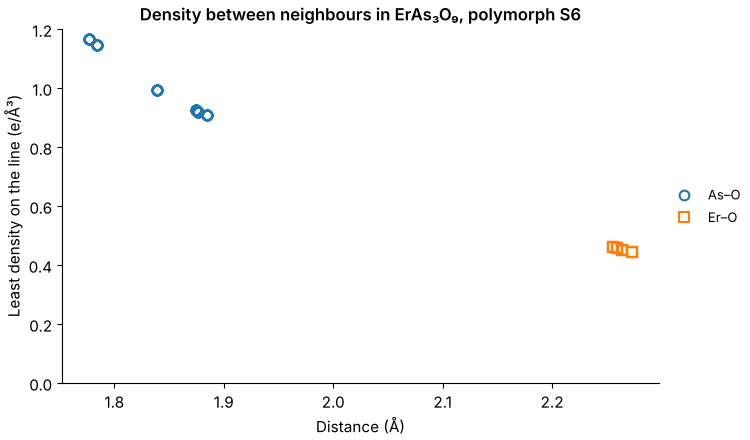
The least electron density on the straight line between each pair of neighbours, against their distance.

This is the density in e/Å³ along the densest contact of each pair of elements, against the share of the way from the first atom to the second.

| Share | As–O, 1.78 Å | Er–O, 2.26 Å |
| --- | --- | --- |
| 0.15 | 65.8 | 57.2 |
| 0.20 | 28.6 | 16.4 |
| 0.25 | 11 | 7.15 |
| 0.30 | 4.44 | 3.81 |
| 0.35 | 2.16 | 2.06 |
| 0.40 | 1.4 | 1.12 |
| 0.45 | 1.18 | 0.662 |
| 0.50 | 1.19 | 0.483 |
| 0.55 | 1.34 | 0.477 |
| 0.60 | 1.63 | 0.608 |
| 0.65 | 2.09 | 0.904 |
| 0.70 | 2.79 | 1.45 |
| 0.75 | 3.79 | 2.39 |
| 0.80 | 5.07 | 3.89 |
| 0.85 | 6.81 | 5.96 |

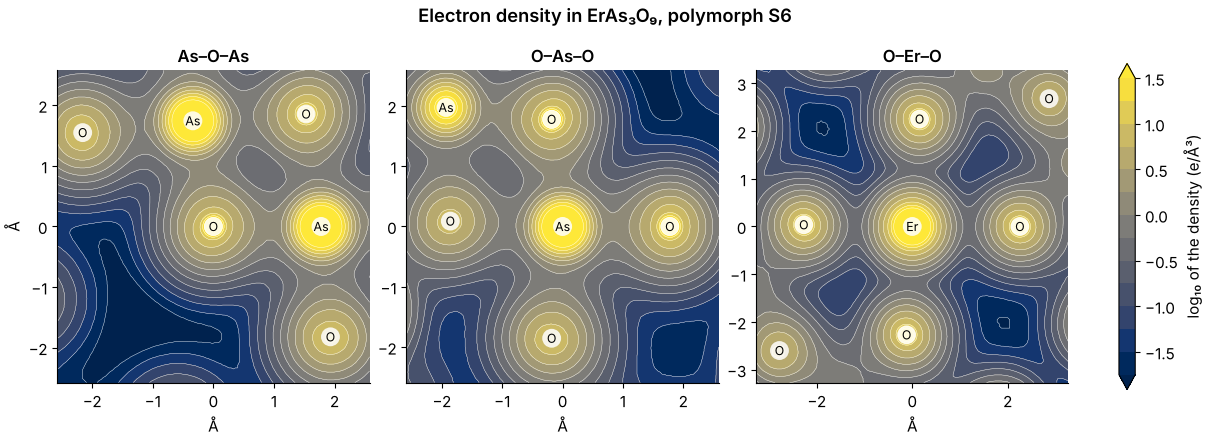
The density of all electrons in planes through As–O–As, O–As–O and O–Er–O, with contours a quarter of a decade apart. Atoms within 0.35 Å of a plane are labelled.

The electron localisation function, ELF, is near 1 where electrons pair, 0.5 in a uniform gas, and near 0 between closed shells. It was found from the smooth valence orbitals on a grid of 50×50×60 points, so it is only qualitative near a nucleus, and means nothing inside the cores. These are its values along the same lines.

| Share | As–O | Er–O |
| --- | --- | --- |
| 0.25 | 0.43 | 0.22 |
| 0.30 | 0.53 | 0.31 |
| 0.35 | 0.63 | 0.32 |
| 0.40 | 0.70 | 0.26 |
| 0.45 | 0.73 | 0.18 |
| 0.50 | 0.74 | 0.18 |
| 0.55 | 0.77 | 0.30 |
| 0.60 | 0.80 | 0.56 |
| 0.65 | 0.82 | 0.78 |
| 0.70 | 0.80 | 0.86 |
| 0.75 | 0.74 | 0.87 |

| Pair | Mean ELF where the density is least |
| --- | --- |
| As–O | 0.69 |
| Er–O | 0.23 |

Its maxima above 0.6 that lie over 0.45 Å from every nucleus mark bonding pairs, lone pairs, or the closed outer shell of an anion or a cation. One this close to a heavy atom can lie inside its core. In a void with almost no density the function is unreliable. Those over 0.5 Å beyond the nearest atom's covalent radius aren't listed. This is the highest beside each site.

| Nearest site | ELF | Fractional position | Distance (Å) | Next nearest | Its distance (Å) |
| --- | --- | --- | --- | --- | --- |
| O2 | 0.90 | 0.500 0.260 0.633 | 0.64 | As | 2.07 |
| O3 | 0.90 | 0.420 0.580 0.633 | 0.56 | As | 2.11 |
| O5 | 0.89 | 0.180 0.360 0.900 | 0.58 | As | 2.08 |
| O6 | 0.89 | 0.280 0.140 0.417 | 0.66 | As | 2.16 |
| O4 | 0.89 | 0.720 0.860 0.083 | 0.61 | Er1 | 2.18 |
| O1 | 0.88 | 0.960 0.480 0.917 | 0.64 | As | 2.17 |

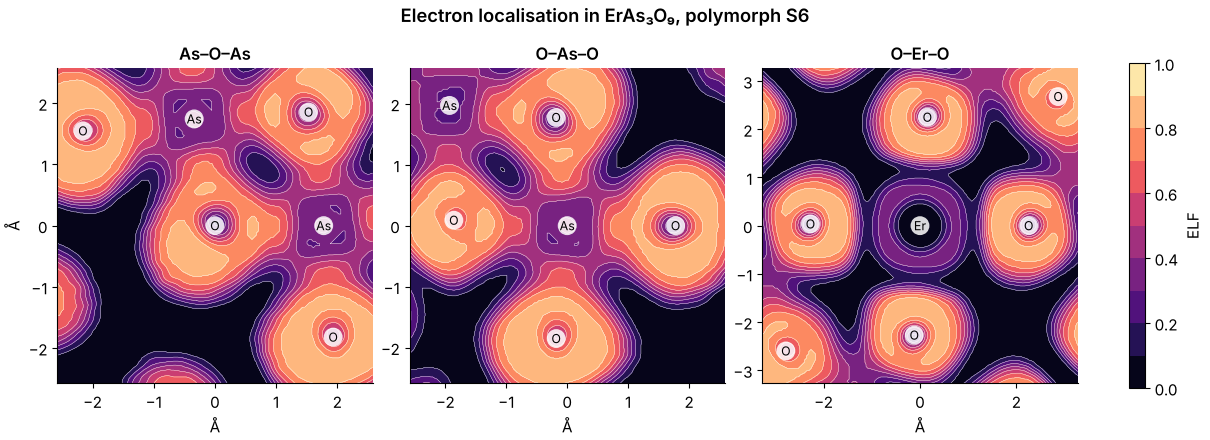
The electron localisation function of the valence electrons in planes through As–O–As, O–As–O and O–Er–O. Atoms within 0.35 Å of a plane are labelled, and values inside their cores mean nothing. Any specks or ragged edges where the density is low are numerical noise.

VASP averages an electron's electrostatic energy in the smooth density over a small sphere round each nucleus. Between atoms of one element, a lower energy tends to bind the core electrons more tightly. It isn't a core level, which also feels exchange and correlation, and the true shape of the atom's own shells inside its sphere. So calculated core levels can split by more or less. These are VASP's values in eV, with the atoms in order of atomic number.

```
 average (electrostatic) potential at core
       1-120.7226       2-120.7226       3-120.7226       4-120.2277       5-120.2277
       6-120.2277       7-120.1302       8-120.1302       9-120.1302      10-120.6538
      11-120.6538      12-120.6538      13-120.7701      14-120.7701      15-120.7701
      16-120.8356      17-120.8356      18-120.8356      19-120.2277      20-120.2277
      21-120.2277      22-120.7226      23-120.7226      24-120.7226      25-120.6538
      26-120.6538      27-120.6538      28-120.1302      29-120.1302      30-120.1302
      31-120.8356      32-120.8356      33-120.8356      34-120.7701      35-120.7701
      36-120.7701      37 -39.8230      38 -39.8230      39 -39.8230      40 -39.8230
      41 -39.8230      42 -39.8230      43 -39.8230      44 -39.8230      45 -39.8230
      46 -39.8230      47 -39.8230      48 -39.8230      49 -37.7462      50 -37.8831
      51 -37.8831      52 -37.9591
```

| Site | Energy at the core (eV) | Below the element's mean (eV) | Madelung potential of the Bader charges (V) | Of the nominal charges (V) |
| --- | --- | --- | --- | --- |
| Er1 | -37.746 | -0.12 | -21.31 | -30.45 |
| Er2 | -37.883 | +0.02 | -21.26 | -30.30 |
| Er3 | -37.959 | +0.09 | -22.33 | -32.28 |
| As | -39.823 | 0.00 | -30.91 | -52.77 |
| O1 | -120.723 | +0.17 | +18.08 | +29.72 |
| O2 | -120.228 | -0.33 | +14.78 | +26.44 |
| O3 | -120.130 | -0.43 | +14.01 | +25.56 |
| O4 | -120.654 | +0.10 | +17.97 | +29.65 |
| O5 | -120.770 | +0.21 | +17.79 | +29.44 |
| O6 | -120.836 | +0.28 | +17.28 | +28.49 |

The Madelung potentials are Ewald sums over point charges at the other nuclei. A higher one binds electrons more tightly, but it leaves out the atom's own charge and the shapes of its neighbours, so it need not follow small shifts. Their energy, E = ½ Σ qV, is -19.02 eV per atom with the Bader charges and -53.54 with the nominal ones.

## Thermal expansion and heat capacity of polymorph S6

The phonons here are calculated in the learned interatomic potential that was used for the structure search.

A harmonic crystal doesn't expand. A real one does because its frequencies change with strain, so that straining it can lower the phonons' free energy at the cost of some elastic energy. Two routes are taken. The first expands to first order about the static structure, which gives every direction. The second finds the least of the free energy over several volumes, which also gives the bulk modulus against temperature, but it keeps the static shape of the cell at each volume. Neither includes the change of frequency that the phonons' own amplitudes bring.

### Polymorph S6

The structure (P-3m1, 52 atoms) was taken from DFT and relaxed again in the learned potential, since phonons need a structure at rest in the forces that are used. Its volume went from 11.300 to 11.271 Å³ per atom, a change of −0.3%, and the furthest that an atom moved within the cell was 0.027 Å. The conventional cell is then a = 8.317, b = 8.317 and c = 9.785 Å, with α = 90.0°, β = 90.0° and γ = 120.0°.

The force constants come from moving each of the 52 atoms of the primitive cell by ±0.02 Å along three axes, in a supercell of 3380 atoms whose shortest repeat is 35.8 Å. On a mesh of 8×8×6 wave vectors, which avoids Γ, the frequencies reach 24.61 THz and average 13.55 THz. The lowest is 0.30 THz, so none is imaginary.

The mesh's modes are spread as follows, per atom of the crystal. Each mode is divided among the elements by their shares of its kinetic energy.

| Frequency (THz) | All | O | As | Er |
| --- | --- | --- | --- | --- |
| 0.00 to 0.82 | 0.0020 | 0.0005 | 0.0008 | 0.0006 |
| 0.82 to 1.64 | 0.0161 | 0.0040 | 0.0063 | 0.0058 |
| 1.64 to 2.46 | 0.0784 | 0.0134 | 0.0219 | 0.0432 |
| 2.46 to 3.28 | 0.1105 | 0.0203 | 0.0316 | 0.0586 |
| 3.28 to 4.10 | 0.1366 | 0.0283 | 0.0490 | 0.0593 |
| 4.10 to 4.92 | 0.1078 | 0.0300 | 0.0473 | 0.0304 |
| 4.92 to 5.74 | 0.1212 | 0.0311 | 0.0731 | 0.0170 |
| 5.74 to 6.56 | 0.0558 | 0.0110 | 0.0410 | 0.0038 |
| 6.56 to 7.38 | 0.0366 | 0.0159 | 0.0189 | 0.0017 |
| 7.38 to 8.20 | 0.1232 | 0.0896 | 0.0314 | 0.0022 |
| 8.20 to 9.02 | 0.1346 | 0.1042 | 0.0292 | 0.0013 |
| 9.02 to 9.84 | 0.1107 | 0.0804 | 0.0287 | 0.0016 |
| 9.84 to 10.66 | 0.1455 | 0.1082 | 0.0357 | 0.0017 |
| 10.66 to 11.49 | 0.1270 | 0.0972 | 0.0291 | 0.0007 |
| 11.49 to 12.31 | 0.1007 | 0.0583 | 0.0419 | 0.0005 |
| 12.31 to 13.13 | 0.1018 | 0.0412 | 0.0600 | 0.0006 |
| 13.13 to 13.95 | 0.1047 | 0.0877 | 0.0167 | 0.0003 |
| 13.95 to 14.77 | 0.1049 | 0.0948 | 0.0098 | 0.0003 |
| 14.77 to 15.59 | 0.0232 | 0.0223 | 0.0009 | 0.0000 |
| 15.59 to 16.41 | 0.0246 | 0.0235 | 0.0010 | 0.0001 |
| 16.41 to 17.23 | 0.0623 | 0.0580 | 0.0042 | 0.0001 |
| 17.23 to 18.05 | 0.1202 | 0.1069 | 0.0132 | 0.0001 |
| 18.05 to 18.87 | 0.1526 | 0.1373 | 0.0153 | 0.0001 |
| 18.87 to 19.69 | 0.2234 | 0.1937 | 0.0296 | 0.0001 |
| 19.69 to 20.51 | 0.0493 | 0.0428 | 0.0065 | 0.0000 |
| 20.51 to 21.33 | 0.0439 | 0.0355 | 0.0083 | 0.0000 |
| 21.33 to 22.15 | 0.0490 | 0.0413 | 0.0076 | 0.0000 |
| 22.15 to 22.97 | 0.2281 | 0.2164 | 0.0115 | 0.0002 |
| 22.97 to 23.79 | 0.1813 | 0.1714 | 0.0098 | 0.0001 |
| 23.79 to 24.61 | 0.1242 | 0.1118 | 0.0121 | 0.0003 |

#### Heat capacity and entropy

With x = hν/kT, a mode adds k·x²eˣ/(eˣ − 1)² to the heat capacity, k[x/(eˣ − 1) − ln(1 − e⁻ˣ)] to the entropy, and hν/2 + kT ln(1 − e⁻ˣ) to the free energy. These are averaged over the mesh, and given per atom. The mean square frequency is 231.49 THz², which corresponds to a Debye temperature of (h/k)·√(5⟨ν²⟩/3) = 943 K.

| T (K) | Free energy (meV) | Energy (meV) | Entropy (k) | Cv (k) | Cv (J/(g K)) |
| --- | --- | --- | --- | --- | --- |
| 0 | 84.05 | 84.05 | 0.0000 | 0.0000 | 0.0000 |
| 30 | 84.03 | 84.11 | 0.0316 | 0.0895 | 0.0180 |
| 40 | 83.99 | 84.22 | 0.0675 | 0.1657 | 0.0334 |
| 50 | 83.91 | 84.40 | 0.1132 | 0.2471 | 0.0498 |
| 75 | 83.52 | 85.15 | 0.2527 | 0.4557 | 0.0919 |
| 100 | 82.80 | 86.36 | 0.4128 | 0.6681 | 0.1347 |
| 125 | 81.73 | 88.03 | 0.5847 | 0.8797 | 0.1774 |
| 150 | 80.28 | 90.15 | 0.7634 | 1.0855 | 0.2189 |
| 200 | 76.21 | 95.66 | 1.1286 | 1.4622 | 0.2948 |
| 250 | 70.56 | 102.65 | 1.4897 | 1.7741 | 0.3578 |
| 300 | 63.39 | 110.85 | 1.8357 | 2.0191 | 0.4072 |
| 350 | 54.77 | 119.97 | 2.1618 | 2.2072 | 0.4451 |
| 400 | 44.79 | 129.81 | 2.4663 | 2.3512 | 0.4741 |
| 450 | 33.55 | 140.19 | 2.7499 | 2.4621 | 0.4965 |
| 500 | 21.12 | 150.99 | 3.0140 | 2.5485 | 0.5139 |
| 600 | −6.95 | 173.52 | 3.4903 | 2.6709 | 0.5386 |
| 700 | −38.86 | 196.90 | 3.9084 | 2.7508 | 0.5547 |
| 800 | −74.17 | 220.85 | 4.2795 | 2.8054 | 0.5657 |
| 900 | −112.51 | 245.20 | 4.6123 | 2.8441 | 0.5735 |
| 1000 | −153.57 | 269.84 | 4.9135 | 2.8724 | 0.5792 |

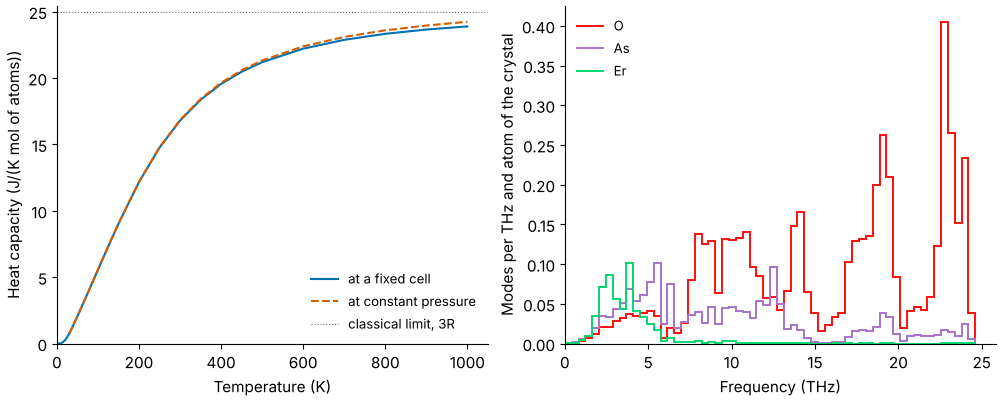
The lattice's heat capacity in S6 (left), and the density of the phonons from which it comes, divided among the elements by their shares of each mode's kinetic energy (right).

#### Stiffness

The cell was strained by ±0.6% in each of the six Voigt directions, with shears as engineering strains, and its atoms were relaxed each time. x, y and z are the Cartesian axes in which the conventional cell's unit vectors are a = (1.000, 0.000, 0.000), b = (−0.500, 0.866, 0.000), c = (0.000, 0.000, 1.000). Stresses are in GPa, and positive in tension.

| Strain | xx | yy | zz | yz | xz | xy | Energy (meV/atom) | Largest shift (Å) |
| --- | --- | --- | --- | --- | --- | --- | --- | --- |
| +xx | 2.000 | 0.825 | 0.314 | −0.098 | 0.000 | 0.000 | 0.425 | 0.010 |
| −xx | −2.056 | −0.851 | −0.331 | 0.105 | 0.000 | 0.000 | 0.434 | 0.010 |
| +yy | 0.822 | 2.002 | 0.315 | 0.099 | 0.000 | 0.000 | 0.424 | 0.013 |
| −yy | −0.858 | −2.052 | −0.332 | −0.105 | 0.000 | 0.000 | 0.433 | 0.013 |
| +zz | 0.313 | 0.312 | 0.818 | 0.000 | 0.000 | 0.000 | 0.175 | 0.013 |
| −zz | −0.333 | −0.333 | −0.860 | 0.000 | 0.000 | 0.000 | 0.182 | 0.013 |
| +yz | −0.103 | 0.099 | −0.005 | 0.212 | 0.000 | 0.000 | 0.045 | 0.020 |
| −yz | 0.098 | −0.103 | −0.006 | −0.215 | 0.000 | 0.000 | 0.047 | 0.020 |
| +xz | −0.002 | −0.002 | −0.005 | 0.002 | 0.214 | −0.101 | 0.047 | 0.018 |
| −xz | −0.002 | −0.001 | −0.005 | 0.002 | −0.214 | 0.101 | 0.047 | 0.018 |
| +xy | 0.000 | −0.005 | −0.001 | 0.000 | −0.102 | 0.595 | 0.127 | 0.007 |
| −xy | 0.000 | −0.005 | −0.001 | 0.000 | 0.102 | −0.595 | 0.127 | 0.007 |

Each column of the stiffness is the difference between two such stresses over 0.012. So C₁₁ = (2.000 − (−2.056))/0.012 = 338.0 GPa. Making the matrix symmetric and giving it the relaxed structure's symmetry changes no entry by more than 0.2 GPa.

| C (GPa) | xx | yy | zz | yz | xz | xy |
| --- | --- | --- | --- | --- | --- | --- |
| xx | 338.0 | 139.8 | 53.8 | −16.9 | 0.0 | 0.0 |
| yy | 139.8 | 338.0 | 53.8 | 16.9 | 0.0 | 0.0 |
| zz | 53.8 | 53.8 | 139.8 | 0.0 | 0.0 | 0.0 |
| yz | −16.9 | 16.9 | 0.0 | 35.6 | 0.0 | 0.0 |
| xz | 0.0 | 0.0 | 0.0 | 0.0 | 35.6 | −16.9 |
| xy | 0.0 | 0.0 | 0.0 | 0.0 | −16.9 | 99.1 |

Its least eigenvalue is 31.4 GPa, so it resists every strain. Its inverse is the compliance S, and one over the sum of S's upper left nine entries is the static bulk modulus under even pressure, 112.5 GPa.

#### Grüneisen parameters

The force constants were calculated again in each of the twelve strained cells. A mode with eigenvector e and angular frequency ω then has γᵢ = −⟨e|∂D/∂εᵢ|e⟩/(2ω²) = −∂ln ω/∂εᵢ, where D is the dynamical matrix, and its volume parameter is the mean of γ along x, y and z. The optical modes at Γ are these. Each tensor is given the relaxed structure's symmetry, since a supercell can have less. Modes within 0.005 THz share their mean. No separate long-range electric term is added to the phonons, so the splitting of longitudinal from transverse optical modes is missing at Γ and rough near it.

| Mode | THz | Mostly | γ xx | γ yy | γ zz | γ volume |
| --- | --- | --- | --- | --- | --- | --- |
| 4 | 2.42 | As 50% | 0.19 | 0.19 | 1.24 | 0.54 |
| 5 | 2.42 | As 50% | 0.19 | 0.19 | 1.24 | 0.54 |
| 6 | 2.51 | Er 78% | −0.28 | −0.28 | 0.65 | 0.03 |
| 7 | 2.51 | Er 79% | −0.28 | −0.28 | 0.65 | 0.03 |
| 8 | 2.58 | Er 78% | −0.20 | −0.20 | 1.36 | 0.32 |
| 9 | 2.58 | Er 78% | −0.20 | −0.20 | 1.36 | 0.32 |
| 10 | 2.84 | Er 59% | 0.20 | 0.20 | 0.76 | 0.39 |
| 11 | 2.86 | Er 59% | 0.17 | 0.17 | 0.70 | 0.35 |
| 12 | 3.83 | Er 69% | 0.44 | 0.44 | 1.25 | 0.71 |
| 13 | 3.84 | Er 69% | 0.35 | 0.35 | 1.23 | 0.64 |
| 14 | 3.98 | Er 84% | 1.57 | 1.57 | 1.05 | 1.39 |
| 15 | 4.07 | Er 96% | 1.55 | 1.55 | 0.83 | 1.31 |
| 16 | 4.14 | As 53% | 0.99 | 0.99 | 1.79 | 1.26 |
| 17 | 4.51 | Er 80% | 2.05 | 2.05 | 2.02 | 2.04 |
| 18 | 4.52 | As 59% | −0.07 | −0.07 | 0.00 | −0.04 |
| 19 | 4.52 | As 59% | −0.07 | −0.07 | 0.00 | −0.04 |
| 20 | 4.63 | As 50% | 0.47 | 0.47 | 0.45 | 0.47 |
| 21 | 4.64 | As 50% | 0.47 | 0.47 | 0.45 | 0.47 |
| 22 | 4.83 | As 87% | 0.07 | 0.07 | −0.02 | 0.04 |
| 23 | 4.85 | As 87% | 0.11 | 0.11 | 0.06 | 0.09 |
| 24 | 5.02 | As 87% | 0.73 | 0.73 | 0.56 | 0.67 |
| 25 | 5.03 | As 87% | 0.79 | 0.79 | 0.65 | 0.74 |
| 26 | 5.05 | As 54% | 0.27 | 0.27 | 0.94 | 0.49 |
| 27 | 5.05 | As 54% | 0.27 | 0.27 | 0.94 | 0.49 |
| 28 | 5.19 | As 50% | 0.19 | 0.19 | 1.12 | 0.50 |
| 29 | 5.19 | As 50% | 0.19 | 0.19 | 1.12 | 0.50 |
| 30 | 5.61 | Er 80% | 0.99 | 0.99 | −0.21 | 0.59 |
| 31 | 6.01 | As 96% | 0.57 | 0.57 | 0.30 | 0.48 |
| 32 | 6.18 | As 96% | 0.57 | 0.57 | 0.54 | 0.56 |
| 33 | 7.44 | O 59% | 1.19 | 1.19 | 0.19 | 0.86 |
| 34 | 7.44 | O 59% | 1.19 | 1.19 | 0.19 | 0.86 |
| 35 | 7.45 | O 55% | 1.07 | 1.07 | 0.14 | 0.76 |
| 36 | 7.45 | O 57% | 1.07 | 1.07 | 0.14 | 0.76 |
| 37 | 7.45 | O 93% | 1.07 | 1.07 | 0.14 | 0.76 |
| 38 | 7.83 | O 87% | 0.85 | 0.85 | −0.24 | 0.49 |
| 39 | 7.83 | O 87% | 0.85 | 0.85 | −0.24 | 0.49 |
| 40 | 7.85 | O 96% | 0.85 | 0.85 | −0.17 | 0.51 |
| 41 | 7.91 | O 98% | 0.53 | 0.53 | −0.15 | 0.30 |
| 42 | 8.19 | O 66% | 1.12 | 1.12 | 0.65 | 0.97 |
| 43 | 8.20 | O 66% | 1.12 | 1.12 | 0.65 | 0.97 |
| 44 | 8.35 | O 96% | 0.65 | 0.65 | −0.16 | 0.38 |
| 45 | 8.40 | As 50% | 1.37 | 1.37 | 0.89 | 1.21 |
| 46 | 8.40 | As 50% | 1.37 | 1.37 | 0.89 | 1.21 |
| 47 | 8.76 | O 74% | 0.86 | 0.86 | 0.68 | 0.80 |
| 48 | 8.77 | O 74% | 0.86 | 0.86 | 0.68 | 0.80 |
| 49 | 9.26 | O 80% | 0.93 | 0.93 | 0.15 | 0.67 |
| 50 | 9.26 | O 80% | 0.93 | 0.93 | 0.15 | 0.67 |
| 51 | 9.39 | O 88% | 0.90 | 0.90 | 0.08 | 0.63 |
| 52 | 9.40 | O 88% | 0.90 | 0.90 | 0.08 | 0.63 |
| 53 | 10.03 | O 68% | 1.05 | 1.05 | 0.60 | 0.90 |
| 54 | 10.03 | O 68% | 1.05 | 1.05 | 0.60 | 0.90 |
| 55 | 10.14 | O 81% | 0.81 | 0.81 | 0.30 | 0.64 |
| 56 | 10.15 | O 81% | 0.84 | 0.84 | 0.30 | 0.66 |
| 57 | 10.16 | O 76% | 1.38 | 1.38 | 0.23 | 1.00 |
| 58 | 10.43 | O 85% | 1.14 | 1.14 | 0.26 | 0.85 |
| 59 | 10.47 | O 72% | 1.08 | 1.08 | 0.20 | 0.79 |
| 60 | 10.47 | O 72% | 1.08 | 1.08 | 0.20 | 0.79 |
| 61 | 10.73 | O 71% | 1.19 | 1.19 | 0.50 | 0.96 |
| 62 | 10.73 | O 71% | 1.19 | 1.19 | 0.50 | 0.96 |
| 63 | 11.07 | O 57% | 1.18 | 1.18 | 0.20 | 0.85 |
| 64 | 11.07 | As 51% | 1.30 | 1.30 | 0.17 | 0.92 |
| 65 | 11.46 | O 61% | 1.12 | 1.12 | 0.18 | 0.81 |
| 66 | 11.47 | O 61% | 1.17 | 1.17 | 0.18 | 0.84 |
| 67 | 11.53 | O 72% | 0.88 | 0.88 | −0.01 | 0.59 |
| 68 | 11.53 | O 72% | 0.88 | 0.88 | −0.01 | 0.59 |
| 69 | 11.63 | O 78% | 1.25 | 1.25 | 0.23 | 0.91 |
| 70 | 11.76 | O 62% | 0.97 | 0.97 | 0.31 | 0.75 |
| 71 | 11.77 | O 67% | 0.84 | 0.84 | 0.14 | 0.61 |
| 72 | 11.77 | O 64% | 0.84 | 0.84 | 0.14 | 0.61 |
| 73 | 11.77 | O 69% | 0.84 | 0.84 | 0.14 | 0.61 |
| 74 | 12.00 | O 65% | 1.24 | 1.24 | 0.55 | 1.01 |
| 75 | 12.01 | O 64% | 1.24 | 1.24 | 0.55 | 1.01 |
| 76 | 12.44 | O 92% | 0.88 | 0.88 | 0.30 | 0.68 |
| 77 | 12.60 | As 84% | 0.94 | 0.94 | 0.28 | 0.72 |
| 78 | 12.60 | As 84% | 0.94 | 0.94 | 0.28 | 0.72 |
| 79 | 12.68 | As 82% | 0.92 | 0.92 | 0.31 | 0.71 |
| 80 | 12.68 | As 82% | 0.92 | 0.92 | 0.31 | 0.71 |
| 81 | 13.02 | O 98% | 2.46 | 2.46 | 0.20 | 1.71 |
| 82 | 13.06 | O 98% | 2.56 | 2.56 | 0.27 | 1.80 |
| 83 | 13.85 | O 90% | 0.82 | 0.82 | 0.08 | 0.57 |
| 84 | 13.88 | O 97% | 2.05 | 2.05 | 0.33 | 1.47 |
| 85 | 13.92 | O 97% | 2.10 | 2.10 | 0.36 | 1.52 |
| 86 | 13.98 | O 81% | 0.89 | 0.89 | 0.16 | 0.65 |
| 87 | 14.26 | O 98% | 1.75 | 1.75 | 0.31 | 1.27 |
| 88 | 14.26 | O 98% | 1.75 | 1.75 | 0.31 | 1.27 |
| 89 | 14.55 | O 83% | 0.66 | 0.66 | 0.19 | 0.51 |
| 90 | 14.76 | O 79% | 0.73 | 0.73 | 0.37 | 0.61 |
| 91 | 15.08 | O 97% | 1.50 | 1.50 | 0.37 | 1.12 |
| 92 | 15.08 | O 97% | 1.50 | 1.50 | 0.37 | 1.12 |
| 93 | 17.14 | O 85% | 1.63 | 1.63 | 0.86 | 1.37 |
| 94 | 17.14 | O 85% | 1.63 | 1.63 | 0.86 | 1.37 |
| 95 | 17.48 | O 92% | 1.71 | 1.71 | 0.59 | 1.34 |
| 96 | 17.50 | O 93% | 1.75 | 1.75 | 0.59 | 1.36 |
| 97 | 17.55 | O 85% | 1.49 | 1.49 | 0.87 | 1.28 |
| 98 | 17.55 | O 85% | 1.49 | 1.49 | 0.87 | 1.28 |
| 99 | 17.86 | O 95% | 1.78 | 1.78 | 0.39 | 1.31 |
| 100 | 17.86 | O 95% | 1.78 | 1.78 | 0.39 | 1.31 |
| 101 | 18.11 | O 96% | 1.50 | 1.50 | 0.11 | 1.04 |
| 102 | 18.11 | O 96% | 1.50 | 1.50 | 0.11 | 1.04 |
| 103 | 18.30 | O 91% | 1.57 | 1.57 | 0.38 | 1.18 |
| 104 | 18.31 | O 91% | 1.57 | 1.57 | 0.38 | 1.18 |
| 105 | 18.37 | O 69% | 1.36 | 1.36 | 0.52 | 1.08 |
| 106 | 18.41 | O 93% | 1.63 | 1.63 | 0.27 | 1.18 |
| 107 | 18.41 | O 93% | 1.63 | 1.63 | 0.27 | 1.18 |
| 108 | 18.57 | O 88% | 1.49 | 1.49 | 0.44 | 1.14 |
| 109 | 18.57 | O 88% | 1.49 | 1.49 | 0.44 | 1.14 |
| 110 | 18.77 | O 84% | 1.24 | 1.24 | 0.35 | 0.94 |
| 111 | 18.78 | O 84% | 1.24 | 1.24 | 0.35 | 0.94 |
| 112 | 18.96 | O 86% | 1.08 | 1.08 | 0.35 | 0.84 |
| 113 | 18.96 | O 86% | 1.08 | 1.08 | 0.35 | 0.84 |
| 114 | 19.04 | O 97% | 1.91 | 1.91 | 0.17 | 1.33 |
| 115 | 19.08 | O 93% | 1.23 | 1.23 | 0.26 | 0.91 |
| 116 | 19.08 | O 93% | 1.23 | 1.23 | 0.26 | 0.91 |
| 117 | 19.20 | O 97% | 1.83 | 1.83 | 0.23 | 1.30 |
| 118 | 19.26 | O 89% | 1.24 | 1.24 | 0.28 | 0.92 |
| 119 | 19.27 | O 89% | 1.24 | 1.24 | 0.28 | 0.92 |
| 120 | 19.51 | O 87% | 1.19 | 1.19 | 0.41 | 0.93 |
| 121 | 19.51 | O 87% | 1.19 | 1.19 | 0.41 | 0.93 |
| 122 | 19.76 | O 75% | 1.02 | 1.02 | 0.39 | 0.81 |
| 123 | 20.04 | O 89% | 1.12 | 1.12 | 0.03 | 0.76 |
| 124 | 20.05 | O 89% | 1.12 | 1.12 | 0.05 | 0.76 |
| 125 | 20.13 | O 69% | 1.03 | 1.03 | 0.11 | 0.72 |
| 126 | 20.72 | O 81% | 1.04 | 1.04 | 0.35 | 0.81 |
| 127 | 21.44 | O 75% | 1.06 | 1.06 | 0.36 | 0.83 |
| 128 | 22.28 | O 94% | 0.89 | 0.89 | 0.70 | 0.83 |
| 129 | 22.28 | O 94% | 0.89 | 0.89 | 0.70 | 0.83 |
| 130 | 22.38 | O 96% | 0.71 | 0.71 | 0.60 | 0.67 |
| 131 | 22.38 | O 96% | 0.71 | 0.71 | 0.60 | 0.67 |
| 132 | 22.53 | O 89% | 0.91 | 0.91 | 0.46 | 0.76 |
| 133 | 22.53 | O 89% | 0.91 | 0.91 | 0.46 | 0.76 |
| 134 | 22.70 | O 94% | 0.59 | 0.59 | 0.33 | 0.50 |
| 135 | 22.70 | O 94% | 0.59 | 0.59 | 0.33 | 0.50 |
| 136 | 22.75 | O 97% | 0.54 | 0.54 | 0.39 | 0.49 |
| 137 | 22.75 | O 98% | 0.63 | 0.63 | 0.37 | 0.54 |
| 138 | 22.75 | O 98% | 0.63 | 0.63 | 0.37 | 0.54 |
| 139 | 22.79 | O 98% | 0.64 | 0.64 | 0.58 | 0.62 |
| 140 | 22.88 | O 97% | 0.75 | 0.75 | 0.40 | 0.63 |
| 141 | 22.88 | O 97% | 0.75 | 0.75 | 0.40 | 0.63 |
| 142 | 22.93 | O 95% | 0.63 | 0.63 | 0.42 | 0.56 |
| 143 | 23.09 | O 95% | 0.74 | 0.74 | 0.21 | 0.56 |
| 144 | 23.09 | O 95% | 0.74 | 0.74 | 0.21 | 0.56 |
| 145 | 23.32 | O 97% | 1.01 | 1.01 | 0.05 | 0.69 |
| 146 | 23.36 | O 93% | 0.82 | 0.82 | 0.29 | 0.64 |
| 147 | 23.36 | O 93% | 0.82 | 0.82 | 0.29 | 0.64 |
| 148 | 23.38 | O 97% | 1.00 | 1.00 | 0.09 | 0.70 |
| 149 | 23.66 | O 92% | 0.74 | 0.74 | 0.42 | 0.63 |
| 150 | 23.69 | O 97% | 0.75 | 0.75 | 0.70 | 0.73 |
| 151 | 23.77 | O 93% | 0.88 | 0.88 | 0.82 | 0.86 |
| 152 | 23.98 | O 93% | 0.94 | 0.94 | 0.37 | 0.75 |
| 153 | 23.99 | O 93% | 0.94 | 0.94 | 0.37 | 0.75 |
| 154 | 24.06 | O 91% | 0.95 | 0.95 | 0.31 | 0.73 |
| 155 | 24.06 | O 91% | 0.95 | 0.95 | 0.31 | 0.73 |
| 156 | 24.09 | O 77% | 1.12 | 1.12 | 0.69 | 0.98 |

Over the whole mesh, with the branches numbered by frequency at each wave vector:

| Branch | Range (THz) | Mean γ | Its standard deviation | Heat capacity at 300 K (k) | Mostly |
| --- | --- | --- | --- | --- | --- |
| 1 | 0.30 to 2.02 | −0.34 | 0.97 | 0.995 | Er 41% |
| 2 | 0.38 to 2.20 | −0.28 | 0.96 | 0.993 | Er 49% |
| 3 | 0.63 to 2.30 | −0.24 | 0.83 | 0.991 | Er 56% |
| 4 | 1.96 to 2.41 | −0.29 | 0.41 | 0.989 | Er 57% |
| 5 | 2.06 to 2.60 | −0.24 | 0.43 | 0.988 | Er 56% |
| 6 | 2.35 to 2.67 | 0.00 | 0.35 | 0.987 | Er 56% |
| 7 | 2.42 to 2.94 | 0.09 | 0.35 | 0.985 | Er 63% |
| 8 | 2.52 to 3.10 | 0.30 | 0.40 | 0.984 | Er 63% |
| 9 | 2.54 to 3.18 | 0.51 | 0.48 | 0.981 | Er 49% |
| 10 | 2.86 to 3.26 | 0.53 | 0.59 | 0.980 | Er 46% |
| 11 | 2.96 to 3.51 | 0.44 | 0.46 | 0.977 | As 42% |
| 12 | 3.19 to 3.84 | 0.61 | 0.46 | 0.976 | As 39% |
| 13 | 3.23 to 3.87 | 0.49 | 0.46 | 0.974 | As 39% |
| 14 | 3.37 to 4.01 | 0.59 | 0.31 | 0.972 | Er 40% |
| 15 | 3.53 to 4.07 | 0.54 | 0.29 | 0.970 | Er 43% |
| 16 | 3.67 to 4.18 | 0.69 | 0.31 | 0.968 | Er 48% |
| 17 | 3.71 to 4.49 | 0.76 | 0.32 | 0.967 | Er 51% |
| 18 | 3.90 to 4.56 | 0.84 | 0.40 | 0.966 | Er 49% |
| 19 | 3.95 to 4.67 | 0.59 | 0.25 | 0.963 | As 42% |
| 20 | 4.16 to 4.71 | 0.72 | 0.29 | 0.961 | As 42% |
| 21 | 4.24 to 4.75 | 0.71 | 0.22 | 0.958 | As 43% |
| 22 | 4.44 to 4.84 | 0.70 | 0.16 | 0.956 | As 41% |
| 23 | 4.58 to 4.97 | 0.70 | 0.19 | 0.953 | As 47% |
| 24 | 4.82 to 5.06 | 0.55 | 0.17 | 0.950 | As 57% |
| 25 | 4.91 to 5.47 | 0.55 | 0.17 | 0.946 | As 54% |
| 26 | 5.03 to 5.48 | 0.58 | 0.16 | 0.944 | As 56% |
| 27 | 5.12 to 5.53 | 0.65 | 0.17 | 0.942 | As 56% |
| 28 | 5.19 to 5.64 | 0.64 | 0.16 | 0.940 | As 57% |
| 29 | 5.22 to 5.94 | 0.65 | 0.10 | 0.936 | As 72% |
| 30 | 5.52 to 6.10 | 0.69 | 0.13 | 0.934 | As 64% |
| 31 | 5.98 to 6.27 | 0.86 | 0.16 | 0.923 | As 79% |
| 32 | 6.13 to 6.29 | 0.88 | 0.19 | 0.922 | As 81% |
| 33 | 6.22 to 7.39 | 0.98 | 0.13 | 0.909 | As 57% |
| 34 | 6.27 to 7.43 | 1.01 | 0.15 | 0.906 | As 49% |
| 35 | 6.64 to 7.71 | 0.78 | 0.12 | 0.891 | O 58% |
| 36 | 6.81 to 7.80 | 0.83 | 0.10 | 0.889 | O 52% |
| 37 | 7.50 to 7.95 | 0.71 | 0.08 | 0.881 | O 68% |
| 38 | 7.64 to 8.06 | 0.68 | 0.10 | 0.879 | O 73% |
| 39 | 7.84 to 8.11 | 0.60 | 0.09 | 0.874 | O 80% |
| 40 | 7.89 to 8.18 | 0.72 | 0.09 | 0.872 | O 75% |
| 41 | 7.95 to 8.22 | 0.71 | 0.16 | 0.870 | O 82% |
| 42 | 8.19 to 8.47 | 0.59 | 0.09 | 0.864 | O 87% |
| 43 | 8.21 to 8.53 | 0.60 | 0.09 | 0.862 | O 85% |
| 44 | 8.36 to 8.68 | 0.61 | 0.08 | 0.858 | O 82% |
| 45 | 8.42 to 8.83 | 0.75 | 0.16 | 0.855 | O 73% |
| 46 | 8.44 to 8.85 | 0.77 | 0.15 | 0.852 | O 74% |
| 47 | 8.66 to 8.94 | 0.75 | 0.10 | 0.849 | O 70% |
| 48 | 8.68 to 9.03 | 0.75 | 0.09 | 0.847 | O 71% |
| 49 | 9.21 to 9.47 | 0.84 | 0.12 | 0.833 | O 70% |
| 50 | 9.24 to 9.50 | 0.86 | 0.14 | 0.832 | O 69% |
| 51 | 9.39 to 9.59 | 0.86 | 0.14 | 0.828 | O 76% |
| 52 | 9.42 to 9.70 | 0.77 | 0.06 | 0.826 | O 78% |
| 53 | 9.69 to 10.00 | 0.95 | 0.12 | 0.819 | O 70% |
| 54 | 9.71 to 10.00 | 0.91 | 0.09 | 0.817 | O 72% |
| 55 | 9.82 to 10.19 | 0.87 | 0.10 | 0.814 | O 73% |
| 56 | 9.93 to 10.24 | 0.83 | 0.09 | 0.810 | O 70% |
| 57 | 10.02 to 10.32 | 0.77 | 0.08 | 0.806 | O 75% |
| 58 | 10.06 to 10.42 | 0.79 | 0.07 | 0.804 | O 72% |
| 59 | 10.30 to 10.66 | 0.78 | 0.06 | 0.797 | O 76% |
| 60 | 10.33 to 10.77 | 0.82 | 0.08 | 0.795 | O 74% |
| 61 | 10.50 to 10.86 | 0.80 | 0.05 | 0.791 | O 77% |
| 62 | 10.51 to 10.95 | 0.80 | 0.04 | 0.789 | O 76% |
| 63 | 10.76 to 11.05 | 0.76 | 0.05 | 0.782 | O 80% |
| 64 | 10.86 to 11.16 | 0.77 | 0.04 | 0.779 | O 78% |
| 65 | 10.90 to 11.40 | 0.72 | 0.04 | 0.776 | O 76% |
| 66 | 11.00 to 11.45 | 0.71 | 0.04 | 0.773 | O 76% |
| 67 | 11.07 to 11.54 | 0.74 | 0.07 | 0.768 | O 81% |
| 68 | 11.11 to 11.78 | 0.74 | 0.08 | 0.762 | O 75% |
| 69 | 11.27 to 11.89 | 0.80 | 0.04 | 0.755 | O 61% |
| 70 | 11.30 to 12.00 | 0.79 | 0.08 | 0.752 | O 59% |
| 71 | 11.32 to 12.06 | 0.78 | 0.07 | 0.750 | O 58% |
| 72 | 11.41 to 12.10 | 0.80 | 0.05 | 0.746 | O 55% |
| 73 | 11.88 to 12.66 | 0.78 | 0.04 | 0.731 | As 52% |
| 74 | 12.06 to 12.69 | 0.80 | 0.06 | 0.729 | As 50% |
| 75 | 12.08 to 12.74 | 0.83 | 0.06 | 0.726 | As 60% |
| 76 | 12.30 to 12.74 | 0.84 | 0.08 | 0.723 | As 61% |
| 77 | 12.52 to 13.08 | 0.81 | 0.05 | 0.711 | As 62% |
| 78 | 12.56 to 13.25 | 0.77 | 0.07 | 0.708 | As 57% |
| 79 | 12.66 to 13.70 | 0.58 | 0.04 | 0.698 | O 64% |
| 80 | 12.68 to 13.75 | 0.61 | 0.12 | 0.691 | O 67% |
| 81 | 13.04 to 13.79 | 1.46 | 0.32 | 0.687 | O 95% |
| 82 | 13.08 to 13.82 | 1.38 | 0.33 | 0.685 | O 94% |
| 83 | 13.70 to 13.92 | 0.69 | 0.22 | 0.676 | O 85% |
| 84 | 13.82 to 14.01 | 0.75 | 0.27 | 0.672 | O 85% |
| 85 | 13.94 to 14.13 | 1.03 | 0.38 | 0.668 | O 89% |
| 86 | 13.97 to 14.18 | 1.11 | 0.38 | 0.665 | O 91% |
| 87 | 14.10 to 14.34 | 1.11 | 0.37 | 0.661 | O 92% |
| 88 | 14.16 to 14.49 | 1.02 | 0.37 | 0.658 | O 89% |
| 89 | 14.39 to 14.71 | 0.98 | 0.29 | 0.649 | O 89% |
| 90 | 14.64 to 15.02 | 1.13 | 0.12 | 0.639 | O 95% |
| 91 | 15.00 to 16.46 | 1.21 | 0.03 | 0.602 | O 96% |
| 92 | 15.10 to 16.56 | 1.26 | 0.08 | 0.597 | O 95% |
| 93 | 16.50 to 17.22 | 1.30 | 0.07 | 0.563 | O 92% |
| 94 | 16.62 to 17.43 | 1.32 | 0.05 | 0.558 | O 93% |
| 95 | 16.69 to 17.47 | 1.33 | 0.04 | 0.556 | O 93% |
| 96 | 16.78 to 17.52 | 1.30 | 0.06 | 0.552 | O 92% |
| 97 | 17.29 to 17.60 | 1.24 | 0.08 | 0.542 | O 88% |
| 98 | 17.51 to 17.67 | 1.30 | 0.08 | 0.537 | O 89% |
| 99 | 17.57 to 17.82 | 1.24 | 0.07 | 0.535 | O 91% |
| 100 | 17.64 to 17.87 | 1.21 | 0.08 | 0.532 | O 86% |
| 101 | 17.87 to 18.13 | 1.13 | 0.06 | 0.524 | O 91% |
| 102 | 17.96 to 18.16 | 1.11 | 0.05 | 0.521 | O 89% |
| 103 | 18.06 to 18.29 | 1.10 | 0.04 | 0.516 | O 85% |
| 104 | 18.28 to 18.42 | 1.08 | 0.03 | 0.510 | O 92% |
| 105 | 18.37 to 18.50 | 1.05 | 0.04 | 0.507 | O 91% |
| 106 | 18.44 to 18.63 | 1.08 | 0.03 | 0.504 | O 90% |
| 107 | 18.48 to 18.76 | 1.14 | 0.03 | 0.499 | O 90% |
| 108 | 18.59 to 18.79 | 1.16 | 0.03 | 0.497 | O 91% |
| 109 | 18.67 to 18.89 | 1.17 | 0.09 | 0.495 | O 91% |
| 110 | 18.78 to 18.98 | 1.02 | 0.07 | 0.491 | O 87% |
| 111 | 18.79 to 19.06 | 1.00 | 0.07 | 0.490 | O 85% |
| 112 | 18.86 to 19.10 | 1.02 | 0.07 | 0.488 | O 87% |
| 113 | 18.93 to 19.12 | 0.96 | 0.06 | 0.486 | O 88% |
| 114 | 19.01 to 19.14 | 0.96 | 0.05 | 0.485 | O 88% |
| 115 | 19.04 to 19.24 | 0.94 | 0.03 | 0.483 | O 86% |
| 116 | 19.10 to 19.40 | 0.91 | 0.02 | 0.479 | O 85% |
| 117 | 19.20 to 19.45 | 0.94 | 0.06 | 0.476 | O 86% |
| 118 | 19.29 to 19.60 | 0.96 | 0.05 | 0.471 | O 86% |
| 119 | 19.37 to 19.64 | 0.97 | 0.05 | 0.469 | O 86% |
| 120 | 19.41 to 19.68 | 0.99 | 0.04 | 0.467 | O 88% |
| 121 | 19.42 to 19.73 | 0.99 | 0.08 | 0.466 | O 87% |
| 122 | 19.55 to 20.08 | 0.83 | 0.02 | 0.453 | O 87% |
| 123 | 20.04 to 20.15 | 0.83 | 0.03 | 0.451 | O 88% |
| 124 | 20.05 to 21.08 | 0.82 | 0.03 | 0.437 | O 83% |
| 125 | 20.41 to 21.20 | 0.83 | 0.03 | 0.425 | O 81% |
| 126 | 20.72 to 21.51 | 0.82 | 0.04 | 0.412 | O 80% |
| 127 | 21.43 to 22.27 | 0.79 | 0.03 | 0.398 | O 85% |
| 128 | 21.59 to 22.31 | 0.76 | 0.02 | 0.391 | O 86% |
| 129 | 21.68 to 22.35 | 0.76 | 0.02 | 0.386 | O 88% |
| 130 | 22.29 to 22.40 | 0.74 | 0.03 | 0.379 | O 93% |
| 131 | 22.34 to 22.61 | 0.69 | 0.04 | 0.377 | O 91% |
| 132 | 22.49 to 22.68 | 0.64 | 0.07 | 0.371 | O 93% |
| 133 | 22.55 to 22.69 | 0.57 | 0.07 | 0.370 | O 95% |
| 134 | 22.65 to 22.70 | 0.53 | 0.04 | 0.369 | O 96% |
| 135 | 22.66 to 22.79 | 0.57 | 0.05 | 0.368 | O 96% |
| 136 | 22.70 to 22.80 | 0.58 | 0.05 | 0.367 | O 96% |
| 137 | 22.75 to 22.82 | 0.55 | 0.04 | 0.366 | O 97% |
| 138 | 22.78 to 22.84 | 0.54 | 0.05 | 0.365 | O 96% |
| 139 | 22.79 to 22.92 | 0.59 | 0.05 | 0.364 | O 96% |
| 140 | 22.85 to 23.01 | 0.61 | 0.04 | 0.362 | O 96% |
| 141 | 22.87 to 23.08 | 0.61 | 0.04 | 0.359 | O 95% |
| 142 | 22.96 to 23.17 | 0.62 | 0.03 | 0.357 | O 95% |
| 143 | 23.06 to 23.19 | 0.62 | 0.03 | 0.356 | O 95% |
| 144 | 23.11 to 23.31 | 0.64 | 0.03 | 0.353 | O 95% |
| 145 | 23.20 to 23.37 | 0.66 | 0.03 | 0.351 | O 95% |
| 146 | 23.27 to 23.41 | 0.65 | 0.04 | 0.350 | O 95% |
| 147 | 23.32 to 23.48 | 0.68 | 0.03 | 0.348 | O 94% |
| 148 | 23.38 to 23.70 | 0.74 | 0.05 | 0.344 | O 94% |
| 149 | 23.47 to 23.73 | 0.73 | 0.04 | 0.340 | O 95% |
| 150 | 23.65 to 23.91 | 0.76 | 0.08 | 0.337 | O 90% |
| 151 | 23.77 to 23.97 | 0.78 | 0.07 | 0.335 | O 92% |
| 152 | 23.82 to 24.01 | 0.80 | 0.08 | 0.334 | O 92% |
| 153 | 23.86 to 24.02 | 0.75 | 0.05 | 0.333 | O 91% |
| 154 | 23.91 to 24.09 | 0.75 | 0.06 | 0.331 | O 89% |
| 155 | 24.01 to 24.27 | 0.74 | 0.06 | 0.328 | O 88% |
| 156 | 24.11 to 24.61 | 0.75 | 0.05 | 0.322 | O 88% |

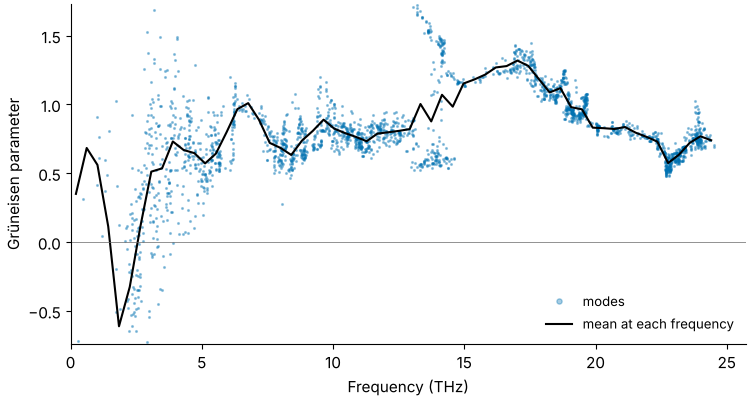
The volume Grüneisen parameters of 2,500 modes of S6 picked at random from the mesh, of which 19 lie outside the plot. A positive one softens as the crystal swells. Modes with a negative one hold 5.1% of the heat capacity at 300 K.

#### Expansion to first order

Warming at a fixed cell builds up a thermal pressure, positive in compression, whose slope with temperature is Σ c·γᵢ/V over the modes, where c is a mode's heat capacity. Letting the cell yield turns that into α = S·Σ c·γ/V. At 300 K, Cv = 2.0191 k per atom and V = 11.271 Å³ per atom, so Cv/V = 2.4733 MPa/K.

| Direction | γ, weighted by heat capacity | Thermal pressure's slope (MPa/K) | α (10⁻⁶/K) |
| --- | --- | --- | --- |
| xx | 0.897 | 2.219 | 4.17 |
| yy | 0.897 | 2.219 | 4.17 |
| zz | 0.422 | 1.044 | 4.26 |
| yz | 0.000 | 0.000 | 0.00 |
| xz | 0.000 | 0.000 | 0.00 |
| xy | 0.000 | 0.000 | 0.00 |

The first three add up to a volume coefficient of 12.6×10⁻⁶/K, and the shears are engineering strains. The tensor's principal values are 4.2, 4.2, 4.3×10⁻⁶/K. Zero-point motion alone swells the static cell by 0.63% in volume. The heat capacity at constant pressure adds T·V·α·C·α, which is 0.0056 k per atom at 300 K.

| T (K) | γ = αBV/Cv | α along a (10⁻⁶/K) | along b | along c | α volume | Volume over the static one (%) | Cp (J/(K mol of atoms)) |
| --- | --- | --- | --- | --- | --- | --- | --- |
| 30 | 0.348 | −0.09 | −0.09 | 0.52 | 0.34 | 0.631 | 0.744 |
| 40 | 0.421 | −0.10 | −0.10 | 0.96 | 0.76 | 0.632 | 1.378 |
| 50 | 0.469 | −0.07 | −0.07 | 1.40 | 1.26 | 0.633 | 2.055 |
| 75 | 0.521 | 0.18 | 0.18 | 2.23 | 2.58 | 0.638 | 3.789 |
| 100 | 0.537 | 0.59 | 0.59 | 2.73 | 3.91 | 0.646 | 5.556 |
| 125 | 0.546 | 1.08 | 1.08 | 3.06 | 5.23 | 0.657 | 7.317 |
| 150 | 0.553 | 1.61 | 1.61 | 3.30 | 6.53 | 0.672 | 9.031 |
| 200 | 0.563 | 2.64 | 2.64 | 3.69 | 8.96 | 0.711 | 12.171 |
| 250 | 0.569 | 3.49 | 3.49 | 4.00 | 10.99 | 0.761 | 14.780 |
| 300 | 0.573 | 4.17 | 4.17 | 4.26 | 12.59 | 0.820 | 16.834 |
| 350 | 0.575 | 4.68 | 4.68 | 4.47 | 13.82 | 0.886 | 18.419 |
| 400 | 0.577 | 5.07 | 5.07 | 4.63 | 14.76 | 0.958 | 19.637 |
| 450 | 0.578 | 5.36 | 5.36 | 4.76 | 15.48 | 1.033 | 20.581 |
| 500 | 0.578 | 5.59 | 5.59 | 4.86 | 16.05 | 1.112 | 21.322 |
| 600 | 0.579 | 5.92 | 5.92 | 5.00 | 16.84 | 1.277 | 22.384 |
| 700 | 0.580 | 6.13 | 6.13 | 5.10 | 17.36 | 1.448 | 23.092 |
| 800 | 0.580 | 6.27 | 6.27 | 5.17 | 17.72 | 1.624 | 23.588 |
| 900 | 0.580 | 6.38 | 6.38 | 5.22 | 17.97 | 1.802 | 23.951 |
| 1000 | 0.580 | 6.45 | 6.45 | 5.25 | 18.15 | 1.983 | 24.228 |

Under 30 K the mesh is too coarse for the few modes that count.

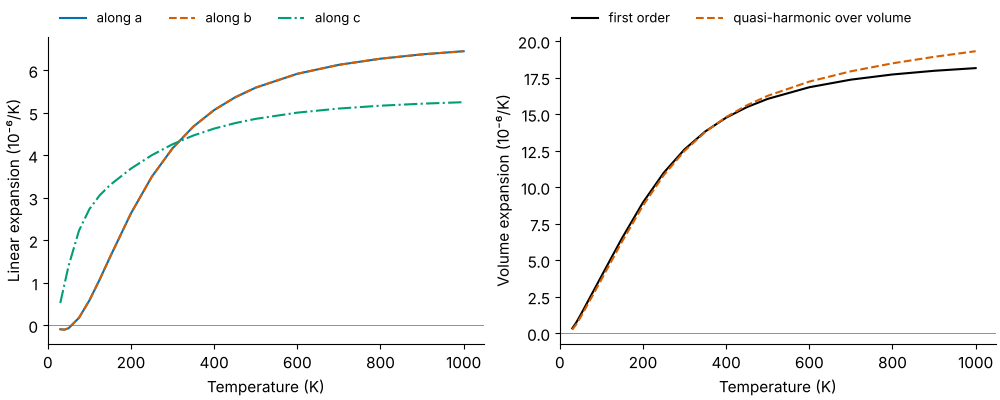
The coefficients of thermal expansion of S6, along the conventional cell's axes to first order (left) and of its volume (right). The quasi-harmonic curve ends where its least free energy leaves the volumes in the fit, or at 1,000 K.

#### The quasi-harmonic approximation over volume

At each of these volumes the cell's shape and the atoms were relaxed in the static potential, and the phonons were calculated again. Energies are in meV per atom, the static one being measured from the static minimum.

| Change (%) | Volume (Å³/atom) | Static energy | Static pressure (GPa) | Lowest mode (THz) | Mean (THz) | Phonons' free energy at 0 K | 300 K | 600 K | 900 K | In the fit |
| --- | --- | --- | --- | --- | --- | --- | --- | --- | --- | --- |
| −3.5 | 10.877 | 5.24 | 4.418 | 0.33 | 13.849 | 85.91 | 65.77 | −3.28 | −107.35 | yes |
| −2.0 | 11.046 | 1.66 | 2.408 | 0.32 | 13.714 | 85.08 | 64.70 | −4.92 | −109.66 | yes |
| −1.0 | 11.158 | 0.41 | 1.165 | 0.31 | 13.630 | 84.55 | 64.04 | −5.95 | −111.11 | yes |
| 0.0 | 11.271 | 0.00 | 0.000 | 0.30 | 13.548 | 84.05 | 63.39 | −6.95 | −112.51 | yes |
| 1.0 | 11.384 | 0.39 | −1.086 | 0.30 | 13.469 | 83.55 | 62.74 | −7.96 | −113.94 | yes |
| 2.0 | 11.497 | 1.51 | −2.099 | 0.29 | 13.393 | 83.08 | 62.12 | −8.94 | −115.33 | yes |
| 3.5 | 11.666 | 4.47 | −3.497 | 0.28 | 13.293 | 82.46 | 61.38 | −10.06 | −116.89 | yes |
| 5.0 | 11.835 | 8.84 | −4.766 | 0.29 | 13.188 | 81.81 | 60.46 | −11.53 | −118.98 | yes |
| 7.0 | 12.060 | 16.62 | −6.246 | 0.26 | 13.057 | 81.00 | 59.27 | −13.47 | −121.76 | yes |
| 9.5 | 12.342 | 29.00 | −7.799 | 0.26 | 12.908 | 80.07 | 57.83 | −15.87 | −125.21 | yes |

The static energy is fitted by a third-order Birch–Murnaghan curve, which gives the calculated pressures within 0.03 GPa, and the phonons' free energy by a parabola, which misses it at 300 K by at most 0.098 meV per atom. Their sum F is least at the equilibrium volume. There B = V·∂²F/∂V², α = (∂s/∂V)/B with s the entropy, and Cp = Cv + T·V·B·α².

| T (K) | Volume (Å³/atom) | B (GPa) | α volume (10⁻⁶/K) | The same to first order | Cp (J/(K mol of atoms)) |
| --- | --- | --- | --- | --- | --- |
| 0 | 11.3415 | 110.6 | 0.0 | 0.0 | 0.000 |
| 50 | 11.3415 | 110.6 | 1.1 | 1.3 | 2.062 |
| 75 | 11.3423 | 110.4 | 2.4 | 2.6 | 3.804 |
| 100 | 11.3430 | 110.3 | 3.7 | 3.9 | 5.578 |
| 125 | 11.3441 | 110.1 | 5.0 | 5.2 | 7.346 |
| 150 | 11.3459 | 109.9 | 6.3 | 6.5 | 9.066 |
| 200 | 11.3500 | 109.5 | 8.7 | 9.0 | 12.214 |
| 250 | 11.3558 | 109.1 | 10.8 | 11.0 | 14.822 |
| 300 | 11.3624 | 108.6 | 12.5 | 12.6 | 16.872 |
| 350 | 11.3697 | 108.1 | 13.8 | 13.8 | 18.449 |
| 400 | 11.3778 | 107.6 | 14.8 | 14.8 | 19.659 |
| 450 | 11.3866 | 107.1 | 15.6 | 15.5 | 20.594 |
| 500 | 11.3957 | 106.6 | 16.3 | 16.0 | 21.326 |
| 600 | 11.4148 | 105.5 | 17.2 | 16.8 | 22.372 |
| 700 | 11.4349 | 104.4 | 17.9 | 17.4 | 23.065 |
| 800 | 11.4558 | 103.3 | 18.5 | 17.7 | 23.548 |
| 900 | 11.4771 | 102.2 | 18.9 | 18.0 | 23.900 |
| 1000 | 11.4990 | 101.1 | 19.3 | 18.2 | 24.167 |

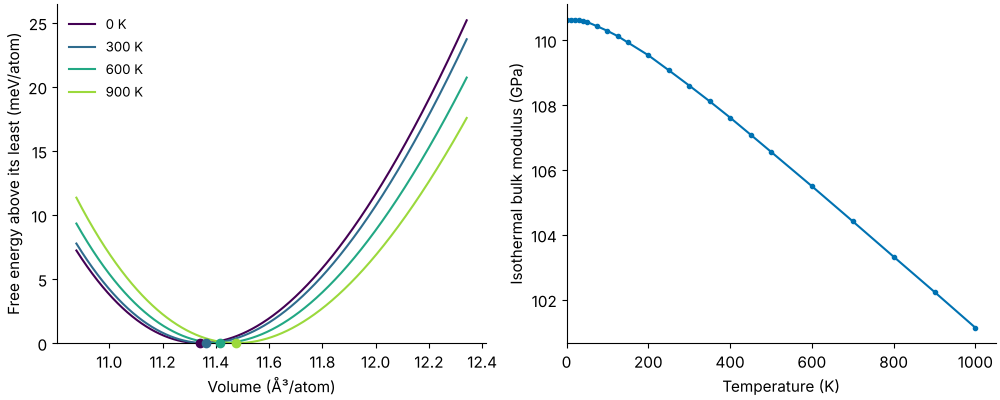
The fitted quasi-harmonic free energy of S6 against volume, each curve measured from its own lowest value, with a dot on each minimum that lies inside the range (left). The bulk modulus is the curvature at the minimum (right).

#### Error bars

The first-order calculation was repeated with a supercell of 1768 atoms, a mesh of 6×6×4 and strains of ±1.0%. Its lowest mode is 0.36 THz. At 300 K the two runs give the following.

| Run | α along a (10⁻⁶/K) | along b | along c | α volume | γ = αBV/Cv | Static B (GPa) | Cp (J/(K mol of atoms)) | Entropy (J/(K mol of atoms)) |
| --- | --- | --- | --- | --- | --- | --- | --- | --- |
| Main | 4.17 | 4.17 | 4.26 | 12.59 | 0.57 | 112.51 | 16.83 | 15.26 |
| Repeated | 4.17 | 4.17 | 4.32 | 12.66 | 0.58 | 112.57 | 16.84 | 15.26 |

The fit over volume was repeated without an outer volume.

| Fit | B (GPa) | α volume (10⁻⁶/K) |
| --- | --- | --- |
| All volumes | 108.60 | 12.49 |
| Without the smallest | 108.44 | 11.97 |
| Without the largest | 109.28 | 12.43 |

The potential was tested against r²SCAN+rVV10 in a cell of 52 atoms of S6, at rest and with every atom moved at random by about 0.06 Å along each axis, one way and then the opposite way. The part of the forces that changes sign is harmonic, and the part that keeps its sign is anharmonic.

| Part | DFT's rms force (eV/Å) | The potential's over DFT's, by least squares | Rms miss |
| --- | --- | --- | --- |
| Harmonic | 1.6853 | 1.03 | 4% |
| Anharmonic | 0.4207 | 1.08 | 8% |

Scaling each set of constants to match DFT gives a further row. The expansion goes as the cubic constants over the square of the harmonic ones, γ as their plain ratio, B as the harmonic ones, and the entropy as −1.5R times their logarithm.

| Value | Source | Arithmetic | Change |
| --- | --- | --- | --- |
| Volume expansion, first order (10⁻⁶/K) | supercell, mesh and strain | 12.66 − 12.59 | 0.07 |
| Volume expansion, first order (10⁻⁶/K) | the two theories | 12.49 − 12.59 | −0.10 |
| Volume expansion, first order (10⁻⁶/K) | the potential against DFT | 12.59 × (1.03²/1.08 − 1) | −0.22 |
| Volume expansion, quasi-harmonic over volume (10⁻⁶/K) | the two theories | 12.59 − 12.49 | 0.10 |
| Volume expansion, quasi-harmonic over volume (10⁻⁶/K) | the fit's range | 11.97 − 12.49 | −0.52 |
| Volume expansion, quasi-harmonic over volume (10⁻⁶/K) | the potential against DFT | 12.49 × (1.03²/1.08 − 1) | −0.22 |
| Grüneisen parameter, αBV/Cv | supercell, mesh and strain | 0.58 − 0.57 | 0.01 |
| Grüneisen parameter, αBV/Cv | the two theories | −0.10 × 0.0455, which is BV/Cv in 10⁶ K | 0.00 |
| Grüneisen parameter, αBV/Cv | the potential against DFT | 0.57 × (1.03/1.08 − 1) | −0.03 |
| Cp (J/(K mol of atoms)) | supercell, mesh and strain | 16.84 − 16.83 | 0.01 |
| Cp (J/(K mol of atoms)) | the expansion's bar | 2 × 0.25/12.59 × 0.05, which is Cp − Cv | 0.00 |
| Vibrational entropy (J/(K mol of atoms)) | supercell, mesh and strain | 15.26 − 15.26 | 0.00 |
| Vibrational entropy (J/(K mol of atoms)) | the potential against DFT | 1.5R × ln 1.03 | 0.37 |
| Static bulk modulus (GPa) | supercell, mesh and strain | 112.57 − 112.51 | 0.06 |
| Static bulk modulus (GPa) | the potential against DFT | 112.51 × (1/1.03 − 1) | −3.28 |
| Bulk modulus, quasi-harmonic over volume (GPa) | the fit's range | 109.28 − 108.60 | 0.68 |
| Bulk modulus, quasi-harmonic over volume (GPa) | the potential against DFT | 108.60 × (1/1.03 − 1) | −3.16 |

A value's bar is the root of the sum of the squares of its changes, and at least one in the last place that is printed.

### The polymorph's values

| At 300 K | Value | Error bar | The bar covers |
| --- | --- | --- | --- |
| Volume expansion, first order (10⁻⁶/K) | 12.6 | ±0.3 | supercell, mesh and strain; the two theories; the potential against DFT |
| Volume expansion, quasi-harmonic over volume (10⁻⁶/K) | 12.5 | ±0.6 | the two theories; the fit's range; the potential against DFT |
| Grüneisen parameter, αBV/Cv | 0.57 | ±0.03 | supercell, mesh and strain; the two theories; the potential against DFT |
| Cp (J/(K mol of atoms)) | 16.83 | ±0.01 | supercell, mesh and strain; the expansion's bar |
| Vibrational entropy (J/(K mol of atoms)) | 15.26 | ±0.37 | supercell, mesh and strain; the potential against DFT |
| Static bulk modulus (GPa) | 112.5 | ±3.3 | supercell, mesh and strain; the potential against DFT |
| Bulk modulus, quasi-harmonic over volume (GPa) | 108.6 | ±3.2 | the fit's range; the potential against DFT |
| Cp (J/(g K)) | 0.408 | ±0.001 | supercell, mesh and strain; the expansion's bar |
| Debye temperature of the hot limit, from the mean square frequency (K) | 943 | not calculated | nothing |

The linear expansion of S6 at 300 K, to first order and in 10⁻⁶/K, is:

| Run | Along a | Along b | Along c | Least principal value | Middle | Greatest |
| --- | --- | --- | --- | --- | --- | --- |
| Main | 4.2 | 4.2 | 4.3 | 4.2 | 4.2 | 4.3 |
| Repeated with other settings | 4.2 | 4.2 | 4.3 | 4.2 | 4.2 | 4.3 |

No bar covers anharmonicity beyond the quasi-harmonic level or the functional's error. The test against DFT enters only as overall ratios of the forces in a fixed cell, and strains nothing, so the potential's error can be far over these bars, most of all in the bulk modulus. No separate long-range electric term is added to the phonons, so the splitting of longitudinal from transverse optical modes is missing at Γ and rough near it. Values above room temperature assume that the phase survives.

The route over volume fits a parabola to the phonons' free energy and entropy. On the same volumes, other polynomials give:

| T (K) | Fit | Volume expansion (10⁻⁶/K) | Bulk modulus (GPa) |
| --- | --- | --- | --- |
| 300 | Parabola, as above | 12.5 | 108.6 |
| 300 | Cubic | 11.8 | 110.3 |
| 300 | Quartic | 11.6 | 110.2 |

So these quasi-harmonic values hang on the fit's order, which no bar covers. The higher orders also follow the noise more, so they don't replace the parabola's.

## Thermal conductivity of the lattice of polymorph S6

The phonons here are calculated in the learned interatomic potential that was used for the structure search.

Phonons carry heat in two ways. Each mode travels as a particle until it is scattered, which gives κ = Σ c·v·v·τ/V from its heat capacity c, group velocity v and lifetime τ. Where branches lie closer together than their widths, heat also passes between them like a wave. That second part, the coherence, comes from the terms of the Green–Kubo formula that join two different branches at one wave vector, each weighted by a Lorentzian of their difference in frequency with the sum of their widths. It is negligible in simple crystals, but its share grows with temperature, and it can dominate in large or soft cells. Both need the modes' widths, and so the cubic part of the energy.

### Polymorph S6

The structure (52 atoms in the primitive cell) is at rest in the potential, and its harmonic constants come from a supercell of 3380 atoms.

#### How anharmonic it is

Six supercells were drawn at each temperature from the harmonic phonons' own distribution of displacements, with zero-point motion and without modes under 0.3 THz. The measure is the rms of the force that the harmonic constants miss, over the rms of the whole force. The test's supercell is smaller than the phonons', and has harmonic constants of its own. Perturbation theory is taken here to be rough where that passes 0.4.

| T (K) | All atoms | O | As | Er |
| --- | --- | --- | --- | --- |
| 100 | 0.173 | 0.171 | 0.176 | 0.171 |
| 300 | 0.192 | 0.188 | 0.195 | 0.225 |
| 600 | 0.256 | 0.247 | 0.267 | 0.270 |

#### Third-order force constants

Each atom of the primitive cell was moved by ±0.03 Å along each axis, together with each atom within 4.99 Å of it, in a supercell of 156 atoms. That took 88,200 supercells. From the force F on a third atom, Φ = −[F(+,+) − F(+,−) − F(−,+) + F(−,−)]/(4h²), where h is the step. The constants were kept for the 54,820 ordered sets of three atoms, the first in the primitive cell, that all lie within that range of one another. They should not depend on the order of the three, and averaging over the orders changed them by 0.72%. They should also sum to zero over any one atom, since moving the whole crystal costs nothing. The cut-off breaks that rule slightly, and restoring it changed them by 0.89%.

#### Widths

A mode decays into two others, or merges with one, at a rate given by the golden rule, and its width is that rate over 2π. The sum runs over a mesh of 75 wave vectors, of which 12 are distinct, with tetrahedra for the conservation of energy. Natural isotopes add a width that doesn't depend on temperature. Widths here are full widths in THz, and a lifetime is τ = 1/(2π × width). These are the optical modes at Γ. The rule fails for a mode that is wider than its frequency, and overstates the isotopes' width in a flat branch. Modes within 0.005 THz, as those are that symmetry makes equal, share their mean width. No separate long-range electric term is added to the phonons, so the splitting of longitudinal from transverse optical modes is missing at Γ and rough near it.

| Mode | THz | Width at 100 K | 300 K | 600 K | From isotopes | Lifetime at 300 K (ps) |
| --- | --- | --- | --- | --- | --- | --- |
| 4 | 2.42 | 0.0053 | 0.0234 | 0.0498 | 0.0001 | 6.80 |
| 5 | 2.42 | 0.0053 | 0.0234 | 0.0498 | 0.0001 | 6.80 |
| 6 | 2.51 | 0.0044 | 0.0203 | 0.0449 | 0.0004 | 7.67 |
| 7 | 2.51 | 0.0044 | 0.0203 | 0.0449 | 0.0004 | 7.67 |
| 8 | 2.58 | 0.0050 | 0.0221 | 0.0474 | 0.0002 | 7.14 |
| 9 | 2.58 | 0.0050 | 0.0221 | 0.0474 | 0.0002 | 7.14 |
| 10 | 2.84 | 0.0056 | 0.0239 | 0.0512 | 0.0002 | 6.60 |
| 11 | 2.86 | 0.0054 | 0.0231 | 0.0495 | 0.0002 | 6.82 |
| 12 | 3.83 | 0.0088 | 0.0389 | 0.0863 | 0.0005 | 4.03 |
| 13 | 3.84 | 0.0074 | 0.0337 | 0.0755 | 0.0005 | 4.66 |
| 14 | 3.98 | 0.0063 | 0.0305 | 0.0664 | 0.0022 | 4.87 |
| 15 | 4.07 | 0.0079 | 0.0381 | 0.0834 | 0.0008 | 4.09 |
| 16 | 4.14 | 0.0061 | 0.0278 | 0.0629 | 0.0001 | 5.70 |
| 17 | 4.51 | 0.0125 | 0.0494 | 0.1038 | 0.0007 | 3.18 |
| 18 | 4.52 | 0.0120 | 0.0516 | 0.1158 | 0.0000 | 3.08 |
| 19 | 4.52 | 0.0120 | 0.0516 | 0.1158 | 0.0000 | 3.08 |
| 20 | 4.63 | 0.0090 | 0.0443 | 0.1022 | 0.0001 | 3.58 |
| 21 | 4.63 | 0.0090 | 0.0443 | 0.1022 | 0.0001 | 3.58 |
| 22 | 4.83 | 0.0030 | 0.0236 | 0.0595 | 0.0000 | 6.74 |
| 23 | 4.85 | 0.0024 | 0.0305 | 0.0830 | 0.0000 | 5.22 |
| 24 | 5.02 | 0.0047 | 0.0395 | 0.0987 | 0.0000 | 4.03 |
| 25 | 5.03 | 0.0038 | 0.0410 | 0.1077 | 0.0000 | 3.89 |
| 26 | 5.05 | 0.0086 | 0.0420 | 0.0964 | 0.0000 | 3.79 |
| 27 | 5.05 | 0.0086 | 0.0420 | 0.0964 | 0.0000 | 3.79 |
| 28 | 5.19 | 0.0112 | 0.0481 | 0.1071 | 0.0000 | 3.30 |
| 29 | 5.19 | 0.0112 | 0.0481 | 0.1071 | 0.0000 | 3.30 |
| 30 | 5.61 | 0.0172 | 0.0651 | 0.1363 | 0.0002 | 2.44 |
| 31 | 6.01 | 0.0061 | 0.0634 | 0.1674 | 0.0000 | 2.51 |
| 32 | 6.18 | 0.0048 | 0.0537 | 0.1431 | 0.0000 | 2.96 |
| 33 | 7.44 | 0.0159 | 0.0641 | 0.1410 | 0.0002 | 2.47 |
| 34 | 7.44 | 0.0159 | 0.0641 | 0.1410 | 0.0002 | 2.47 |
| 35 | 7.45 | 0.0169 | 0.0645 | 0.1411 | 0.0003 | 2.46 |
| 36 | 7.45 | 0.0169 | 0.0645 | 0.1411 | 0.0003 | 2.46 |
| 37 | 7.45 | 0.0169 | 0.0645 | 0.1411 | 0.0003 | 2.46 |
| 38 | 7.83 | 0.0240 | 0.0882 | 0.1916 | 0.0003 | 1.80 |
| 39 | 7.83 | 0.0240 | 0.0882 | 0.1916 | 0.0003 | 1.80 |
| 40 | 7.85 | 0.0138 | 0.0645 | 0.1470 | 0.0003 | 2.46 |
| 41 | 7.91 | 0.0108 | 0.0548 | 0.1265 | 0.0004 | 2.88 |
| 42 | 8.20 | 0.0282 | 0.1052 | 0.2266 | 0.0001 | 1.51 |
| 43 | 8.20 | 0.0282 | 0.1052 | 0.2266 | 0.0001 | 1.51 |
| 44 | 8.35 | 0.0102 | 0.0438 | 0.0998 | 0.0005 | 3.59 |
| 45 | 8.40 | 0.0435 | 0.1418 | 0.2980 | 0.0003 | 1.12 |
| 46 | 8.40 | 0.0435 | 0.1418 | 0.2980 | 0.0003 | 1.12 |
| 47 | 8.76 | 0.0248 | 0.0939 | 0.2055 | 0.0005 | 1.69 |
| 48 | 8.76 | 0.0248 | 0.0939 | 0.2055 | 0.0005 | 1.69 |
| 49 | 9.26 | 0.0294 | 0.1295 | 0.2932 | 0.0005 | 1.22 |
| 50 | 9.26 | 0.0294 | 0.1295 | 0.2932 | 0.0005 | 1.22 |
| 51 | 9.40 | 0.0231 | 0.1010 | 0.2298 | 0.0008 | 1.56 |
| 52 | 9.40 | 0.0231 | 0.1010 | 0.2298 | 0.0008 | 1.56 |
| 53 | 10.03 | 0.0152 | 0.0727 | 0.1666 | 0.0004 | 2.18 |
| 54 | 10.03 | 0.0152 | 0.0727 | 0.1666 | 0.0004 | 2.18 |
| 55 | 10.14 | 0.0156 | 0.0699 | 0.1607 | 0.0010 | 2.24 |
| 56 | 10.15 | 0.0171 | 0.0766 | 0.1757 | 0.0011 | 2.05 |
| 57 | 10.16 | 0.0171 | 0.0714 | 0.1609 | 0.0014 | 2.19 |
| 58 | 10.43 | 0.0158 | 0.0716 | 0.1641 | 0.0005 | 2.21 |
| 59 | 10.47 | 0.0233 | 0.1230 | 0.2836 | 0.0003 | 1.29 |
| 60 | 10.47 | 0.0233 | 0.1230 | 0.2836 | 0.0003 | 1.29 |
| 61 | 10.73 | 0.0231 | 0.1347 | 0.3173 | 0.0003 | 1.18 |
| 62 | 10.73 | 0.0231 | 0.1347 | 0.3173 | 0.0003 | 1.18 |
| 63 | 11.07 | 0.0404 | 0.1223 | 0.2552 | 0.0020 | 1.28 |
| 64 | 11.07 | 0.0306 | 0.0956 | 0.2009 | 0.0010 | 1.65 |
| 65 | 11.46 | 0.0143 | 0.0697 | 0.1605 | 0.0004 | 2.27 |
| 66 | 11.47 | 0.0167 | 0.0843 | 0.1933 | 0.0004 | 1.88 |
| 67 | 11.53 | 0.0141 | 0.0627 | 0.1437 | 0.0005 | 2.52 |
| 68 | 11.53 | 0.0141 | 0.0627 | 0.1437 | 0.0005 | 2.52 |
| 69 | 11.63 | 0.0237 | 0.0764 | 0.1627 | 0.0004 | 2.07 |
| 70 | 11.76 | 0.0154 | 0.0724 | 0.1660 | 0.0004 | 2.19 |
| 71 | 11.77 | 0.0147 | 0.0667 | 0.1519 | 0.0005 | 2.37 |
| 72 | 11.77 | 0.0147 | 0.0667 | 0.1519 | 0.0005 | 2.37 |
| 73 | 11.77 | 0.0147 | 0.0667 | 0.1519 | 0.0005 | 2.37 |
| 74 | 12.01 | 0.0446 | 0.1214 | 0.2507 | 0.0004 | 1.31 |
| 75 | 12.01 | 0.0446 | 0.1214 | 0.2507 | 0.0004 | 1.31 |
| 76 | 12.44 | 0.0512 | 0.1260 | 0.2554 | 0.0006 | 1.26 |
| 77 | 12.60 | 0.0271 | 0.0895 | 0.1901 | 0.0000 | 1.78 |
| 78 | 12.60 | 0.0271 | 0.0895 | 0.1901 | 0.0000 | 1.78 |
| 79 | 12.68 | 0.0235 | 0.0863 | 0.1871 | 0.0000 | 1.84 |
| 80 | 12.68 | 0.0235 | 0.0863 | 0.1871 | 0.0000 | 1.84 |
| 81 | 13.02 | 0.0751 | 0.2771 | 0.6051 | 0.0002 | 0.574 |
| 82 | 13.06 | 0.0706 | 0.2458 | 0.5346 | 0.0003 | 0.647 |
| 83 | 13.85 | 0.0299 | 0.0994 | 0.2155 | 0.0024 | 1.56 |
| 84 | 13.88 | 0.1147 | 0.4389 | 0.9630 | 0.0001 | 0.363 |
| 85 | 13.92 | 0.1031 | 0.3690 | 0.7998 | 0.0002 | 0.431 |
| 86 | 13.98 | 0.0477 | 0.1390 | 0.2909 | 0.0008 | 1.14 |
| 87 | 14.26 | 0.0775 | 0.2823 | 0.6143 | 0.0015 | 0.561 |
| 88 | 14.26 | 0.0775 | 0.2823 | 0.6143 | 0.0015 | 0.561 |
| 89 | 14.55 | 0.0300 | 0.0810 | 0.1670 | 0.0006 | 1.95 |
| 90 | 14.76 | 0.0370 | 0.1133 | 0.2365 | 0.0004 | 1.40 |
| 91 | 15.08 | 0.0750 | 0.2285 | 0.4812 | 0.0003 | 0.696 |
| 92 | 15.08 | 0.0750 | 0.2285 | 0.4812 | 0.0003 | 0.696 |
| 93 | 17.14 | 0.1083 | 0.2730 | 0.5515 | 0.0017 | 0.579 |
| 94 | 17.14 | 0.1083 | 0.2730 | 0.5515 | 0.0017 | 0.579 |
| 95 | 17.48 | 0.0772 | 0.2362 | 0.4978 | 0.0032 | 0.665 |
| 96 | 17.50 | 0.0965 | 0.3135 | 0.6717 | 0.0025 | 0.504 |
| 97 | 17.55 | 0.0969 | 0.2345 | 0.4690 | 0.0067 | 0.660 |
| 98 | 17.55 | 0.0969 | 0.2345 | 0.4690 | 0.0067 | 0.660 |
| 99 | 17.86 | 0.1211 | 0.2656 | 0.5168 | 0.0000 | 0.599 |
| 100 | 17.86 | 0.1211 | 0.2656 | 0.5168 | 0.0000 | 0.599 |
| 101 | 18.11 | 0.1405 | 0.2862 | 0.5475 | 0.0031 | 0.550 |
| 102 | 18.11 | 0.1405 | 0.2862 | 0.5475 | 0.0031 | 0.550 |
| 103 | 18.30 | 0.1041 | 0.2385 | 0.4720 | 0.0008 | 0.665 |
| 104 | 18.30 | 0.1041 | 0.2385 | 0.4720 | 0.0008 | 0.665 |
| 105 | 18.37 | 0.1601 | 0.2990 | 0.5603 | 0.0011 | 0.530 |
| 106 | 18.41 | 0.1229 | 0.2716 | 0.5317 | 0.0008 | 0.584 |
| 107 | 18.41 | 0.1229 | 0.2716 | 0.5317 | 0.0008 | 0.584 |
| 108 | 18.57 | 0.1329 | 0.2722 | 0.5214 | 0.0012 | 0.582 |
| 109 | 18.57 | 0.1329 | 0.2722 | 0.5214 | 0.0012 | 0.582 |
| 110 | 18.78 | 0.1465 | 0.3069 | 0.5927 | 0.0071 | 0.507 |
| 111 | 18.78 | 0.1465 | 0.3069 | 0.5927 | 0.0071 | 0.507 |
| 112 | 18.96 | 0.1100 | 0.2319 | 0.4490 | 0.0069 | 0.666 |
| 113 | 18.96 | 0.1100 | 0.2319 | 0.4490 | 0.0069 | 0.666 |
| 114 | 19.04 | 0.1345 | 0.2673 | 0.5089 | 0.0047 | 0.585 |
| 115 | 19.08 | 0.0885 | 0.1871 | 0.3606 | 0.0073 | 0.819 |
| 116 | 19.08 | 0.0885 | 0.1871 | 0.3606 | 0.0073 | 0.819 |
| 117 | 19.20 | 0.1198 | 0.2345 | 0.4440 | 0.0011 | 0.675 |
| 118 | 19.27 | 0.1257 | 0.2552 | 0.4870 | 0.0018 | 0.619 |
| 119 | 19.27 | 0.1257 | 0.2552 | 0.4870 | 0.0018 | 0.619 |
| 120 | 19.51 | 0.1330 | 0.2665 | 0.5060 | 0.0042 | 0.588 |
| 121 | 19.51 | 0.1330 | 0.2665 | 0.5060 | 0.0042 | 0.588 |
| 122 | 19.76 | 0.2335 | 0.4462 | 0.8355 | 0.0001 | 0.357 |
| 123 | 20.04 | 0.0664 | 0.1539 | 0.3011 | 0.0270 | 0.880 |
| 124 | 20.05 | 0.0827 | 0.1790 | 0.3453 | 0.0365 | 0.739 |
| 125 | 20.13 | 0.1680 | 0.3219 | 0.6028 | 0.0001 | 0.494 |
| 126 | 20.72 | 0.1162 | 0.2266 | 0.4234 | 0.0013 | 0.699 |
| 127 | 21.44 | 0.1130 | 0.2100 | 0.3878 | 0.0001 | 0.758 |
| 128 | 22.28 | 0.1994 | 0.3345 | 0.5982 | 0.0016 | 0.474 |
| 129 | 22.28 | 0.1994 | 0.3345 | 0.5982 | 0.0016 | 0.474 |
| 130 | 22.38 | 0.1916 | 0.3238 | 0.5791 | 0.0082 | 0.479 |
| 131 | 22.38 | 0.1916 | 0.3238 | 0.5791 | 0.0082 | 0.479 |
| 132 | 22.53 | 0.1719 | 0.2838 | 0.5046 | 0.0009 | 0.559 |
| 133 | 22.53 | 0.1719 | 0.2838 | 0.5046 | 0.0009 | 0.559 |
| 134 | 22.70 | 0.1772 | 0.2928 | 0.5198 | 0.0274 | 0.497 |
| 135 | 22.70 | 0.1772 | 0.2928 | 0.5198 | 0.0274 | 0.497 |
| 136 | 22.75 | 0.1094 | 0.1777 | 0.3141 | 0.0181 | 0.813 |
| 137 | 22.75 | 0.1637 | 0.2682 | 0.4748 | 0.0227 | 0.547 |
| 138 | 22.75 | 0.1637 | 0.2682 | 0.4748 | 0.0227 | 0.547 |
| 139 | 22.79 | 0.1640 | 0.2719 | 0.4829 | 0.0072 | 0.570 |
| 140 | 22.88 | 0.1561 | 0.2577 | 0.4570 | 0.0197 | 0.574 |
| 141 | 22.88 | 0.1561 | 0.2577 | 0.4570 | 0.0197 | 0.574 |
| 142 | 22.93 | 0.1443 | 0.2384 | 0.4228 | 0.0069 | 0.649 |
| 143 | 23.09 | 0.1928 | 0.3035 | 0.5317 | 0.0193 | 0.493 |
| 144 | 23.09 | 0.1928 | 0.3035 | 0.5317 | 0.0193 | 0.493 |
| 145 | 23.32 | 0.0505 | 0.0834 | 0.1477 | 0.0156 | 1.61 |
| 146 | 23.36 | 0.1553 | 0.2499 | 0.4396 | 0.0163 | 0.598 |
| 147 | 23.36 | 0.1553 | 0.2499 | 0.4396 | 0.0163 | 0.598 |
| 148 | 23.38 | 0.0498 | 0.0844 | 0.1504 | 0.0243 | 1.46 |
| 149 | 23.66 | 0.2568 | 0.3962 | 0.6889 | 0.0034 | 0.398 |
| 150 | 23.69 | 0.2136 | 0.3365 | 0.5881 | 0.0124 | 0.456 |
| 151 | 23.77 | 0.3196 | 0.5052 | 0.8833 | 0.0067 | 0.311 |
| 152 | 23.99 | 0.0907 | 0.1483 | 0.2615 | 0.0152 | 0.974 |
| 153 | 23.99 | 0.0907 | 0.1483 | 0.2615 | 0.0152 | 0.974 |
| 154 | 24.06 | 0.0912 | 0.1483 | 0.2612 | 0.0081 | 1.02 |
| 155 | 24.06 | 0.0912 | 0.1483 | 0.2612 | 0.0081 | 1.02 |
| 156 | 24.09 | 0.2811 | 0.4354 | 0.7570 | 0.0045 | 0.362 |

Over the whole mesh at 300 K, with the branches numbered by frequency and the means weighted by heat capacity:

| Branch | Mean THz | Heat capacity (kJ/(m³ K)) | Mean speed (km/s) | Mean width (THz) | Particle conductivity (mW/(m K)) |
| --- | --- | --- | --- | --- | --- |
| 1 | 1.50 | 23.1 | 1.952 | 0.0138 | 553.4 |
| 2 | 1.75 | 23.1 | 1.777 | 0.0154 | 689.7 |
| 3 | 2.07 | 23.0 | 1.842 | 0.0166 | 1032.9 |
| 4 | 2.20 | 23.3 | 1.457 | 0.0185 | 268.1 |
| 5 | 2.39 | 23.3 | 0.980 | 0.0185 | 74.0 |
| 6 | 2.50 | 23.2 | 0.827 | 0.0183 | 55.1 |
| 7 | 2.68 | 23.2 | 1.024 | 0.0207 | 79.5 |
| 8 | 2.77 | 23.2 | 0.770 | 0.0201 | 56.4 |
| 9 | 2.98 | 23.1 | 1.205 | 0.0208 | 144.3 |
| 10 | 3.10 | 23.1 | 1.022 | 0.0233 | 86.4 |
| 11 | 3.28 | 23.0 | 1.092 | 0.0195 | 108.4 |
| 12 | 3.40 | 23.0 | 1.205 | 0.0246 | 95.0 |
| 13 | 3.52 | 22.9 | 1.587 | 0.0229 | 200.8 |
| 14 | 3.69 | 22.9 | 1.073 | 0.0289 | 68.6 |
| 15 | 3.79 | 22.8 | 0.796 | 0.0300 | 34.6 |
| 16 | 3.88 | 22.8 | 0.485 | 0.0316 | 14.7 |
| 17 | 3.96 | 22.8 | 1.201 | 0.0298 | 150.4 |
| 18 | 4.04 | 22.8 | 0.791 | 0.0349 | 37.5 |
| 19 | 4.21 | 22.7 | 0.871 | 0.0382 | 38.5 |
| 20 | 4.35 | 22.6 | 0.967 | 0.0402 | 49.6 |
| 21 | 4.50 | 22.6 | 0.975 | 0.0394 | 50.5 |
| 22 | 4.60 | 22.5 | 0.790 | 0.0458 | 21.9 |
| 23 | 4.74 | 22.5 | 1.461 | 0.0504 | 113.7 |
| 24 | 4.94 | 22.4 | 0.460 | 0.0488 | 7.3 |
| 25 | 5.10 | 22.3 | 0.645 | 0.0515 | 12.0 |
| 26 | 5.22 | 22.2 | 0.582 | 0.0575 | 8.5 |
| 27 | 5.33 | 22.2 | 0.802 | 0.0558 | 19.9 |
| 28 | 5.42 | 22.1 | 0.843 | 0.0624 | 16.2 |
| 29 | 5.59 | 22.0 | 1.200 | 0.0585 | 51.5 |
| 30 | 5.70 | 22.0 | 0.801 | 0.0594 | 26.9 |
| 31 | 6.15 | 21.7 | 0.556 | 0.0717 | 8.9 |
| 32 | 6.21 | 21.7 | 0.339 | 0.0771 | 2.0 |
| 33 | 6.72 | 21.4 | 1.776 | 0.0791 | 83.9 |
| 34 | 6.83 | 21.3 | 1.706 | 0.0716 | 70.0 |
| 35 | 7.41 | 21.0 | 1.812 | 0.0666 | 126.9 |
| 36 | 7.48 | 20.9 | 1.707 | 0.0734 | 74.8 |
| 37 | 7.75 | 20.8 | 0.543 | 0.0757 | 7.1 |
| 38 | 7.84 | 20.7 | 0.487 | 0.0747 | 4.6 |
| 39 | 8.00 | 20.6 | 0.479 | 0.0747 | 5.1 |
| 40 | 8.06 | 20.5 | 0.363 | 0.0696 | 2.8 |
| 41 | 8.15 | 20.5 | 0.317 | 0.0761 | 2.9 |
| 42 | 8.34 | 20.3 | 0.467 | 0.0777 | 4.9 |
| 43 | 8.41 | 20.3 | 0.424 | 0.0849 | 2.7 |
| 44 | 8.54 | 20.2 | 0.406 | 0.0850 | 2.8 |
| 45 | 8.64 | 20.1 | 0.768 | 0.0854 | 9.2 |
| 46 | 8.73 | 20.1 | 0.367 | 0.0848 | 2.5 |
| 47 | 8.82 | 20.0 | 0.432 | 0.0847 | 3.5 |
| 48 | 8.90 | 19.9 | 0.403 | 0.0885 | 2.2 |
| 49 | 9.33 | 19.6 | 0.435 | 0.1060 | 2.3 |
| 50 | 9.38 | 19.6 | 0.375 | 0.1095 | 1.9 |
| 51 | 9.48 | 19.5 | 0.421 | 0.1062 | 2.4 |
| 52 | 9.57 | 19.5 | 0.414 | 0.0948 | 2.4 |
| 53 | 9.77 | 19.3 | 0.335 | 0.0908 | 1.8 |
| 54 | 9.82 | 19.3 | 0.399 | 0.0903 | 2.5 |
| 55 | 9.94 | 19.2 | 0.906 | 0.0954 | 9.9 |
| 56 | 10.05 | 19.1 | 0.730 | 0.0924 | 6.6 |
| 57 | 10.16 | 19.0 | 0.658 | 0.0881 | 9.7 |
| 58 | 10.23 | 18.9 | 0.640 | 0.0862 | 5.8 |
| 59 | 10.43 | 18.8 | 0.521 | 0.1012 | 3.5 |
| 60 | 10.48 | 18.7 | 0.693 | 0.0948 | 6.2 |
| 61 | 10.59 | 18.7 | 0.361 | 0.0997 | 1.6 |
| 62 | 10.66 | 18.6 | 0.784 | 0.0959 | 8.8 |
| 63 | 10.88 | 18.4 | 0.395 | 0.0839 | 4.0 |
| 64 | 10.97 | 18.3 | 0.605 | 0.0893 | 6.3 |
| 65 | 11.03 | 18.3 | 0.833 | 0.0830 | 14.6 |
| 66 | 11.12 | 18.2 | 0.608 | 0.0853 | 5.6 |
| 67 | 11.29 | 18.1 | 0.892 | 0.0848 | 10.6 |
| 68 | 11.44 | 18.0 | 1.255 | 0.0845 | 20.2 |
| 69 | 11.64 | 17.8 | 1.151 | 0.0925 | 18.9 |
| 70 | 11.75 | 17.7 | 1.085 | 0.0927 | 18.1 |
| 71 | 11.82 | 17.6 | 1.181 | 0.0935 | 21.4 |
| 72 | 11.88 | 17.6 | 0.991 | 0.0989 | 12.9 |
| 73 | 12.27 | 17.3 | 0.655 | 0.0986 | 5.3 |
| 74 | 12.34 | 17.2 | 0.772 | 0.1005 | 7.2 |
| 75 | 12.47 | 17.1 | 0.927 | 0.1036 | 8.3 |
| 76 | 12.51 | 17.0 | 1.109 | 0.1039 | 17.5 |
| 77 | 12.84 | 16.8 | 0.841 | 0.0997 | 8.3 |
| 78 | 12.93 | 16.7 | 1.395 | 0.1084 | 23.2 |
| 79 | 13.22 | 16.4 | 1.574 | 0.0858 | 30.7 |
| 80 | 13.40 | 16.3 | 1.252 | 0.1007 | 21.4 |
| 81 | 13.52 | 16.2 | 1.114 | 0.2484 | 5.3 |
| 82 | 13.58 | 16.1 | 1.148 | 0.2708 | 4.8 |
| 83 | 13.82 | 15.9 | 0.420 | 0.1258 | 1.8 |
| 84 | 13.91 | 15.8 | 0.554 | 0.1371 | 2.6 |
| 85 | 14.04 | 15.7 | 0.781 | 0.2188 | 4.1 |
| 86 | 14.10 | 15.7 | 0.430 | 0.2202 | 1.1 |
| 87 | 14.22 | 15.6 | 0.483 | 0.2327 | 1.8 |
| 88 | 14.28 | 15.5 | 0.712 | 0.1855 | 5.2 |
| 89 | 14.55 | 15.3 | 0.696 | 0.2211 | 2.7 |
| 90 | 14.83 | 15.0 | 0.582 | 0.2355 | 1.4 |
| 91 | 15.80 | 14.2 | 2.339 | 0.2700 | 18.7 |
| 92 | 15.95 | 14.1 | 2.017 | 0.2740 | 14.6 |
| 93 | 16.88 | 13.3 | 1.365 | 0.2663 | 7.1 |
| 94 | 17.00 | 13.2 | 0.928 | 0.2589 | 2.6 |
| 95 | 17.07 | 13.1 | 0.938 | 0.2425 | 3.0 |
| 96 | 17.18 | 13.0 | 1.087 | 0.2524 | 4.2 |
| 97 | 17.47 | 12.8 | 0.503 | 0.2434 | 1.2 |
| 98 | 17.58 | 12.7 | 0.345 | 0.2508 | 0.5 |
| 99 | 17.67 | 12.6 | 0.429 | 0.2334 | 0.8 |
| 100 | 17.76 | 12.5 | 0.477 | 0.2306 | 0.9 |
| 101 | 17.96 | 12.3 | 0.405 | 0.2513 | 0.5 |
| 102 | 18.06 | 12.3 | 0.365 | 0.2467 | 0.5 |
| 103 | 18.20 | 12.1 | 0.453 | 0.2395 | 0.7 |
| 104 | 18.35 | 12.0 | 0.181 | 0.2217 | 0.1 |
| 105 | 18.46 | 11.9 | 0.205 | 0.2539 | 0.2 |
| 106 | 18.52 | 11.9 | 0.351 | 0.2556 | 0.3 |
| 107 | 18.66 | 11.8 | 0.362 | 0.2737 | 0.4 |
| 108 | 18.74 | 11.7 | 0.208 | 0.2742 | 0.1 |
| 109 | 18.80 | 11.7 | 0.258 | 0.2503 | 0.2 |
| 110 | 18.89 | 11.6 | 0.326 | 0.3102 | 0.2 |
| 111 | 18.94 | 11.5 | 0.346 | 0.2974 | 0.3 |
| 112 | 18.98 | 11.5 | 0.299 | 0.2691 | 0.3 |
| 113 | 19.04 | 11.5 | 0.264 | 0.2609 | 0.3 |
| 114 | 19.08 | 11.4 | 0.242 | 0.2461 | 0.2 |
| 115 | 19.13 | 11.4 | 0.309 | 0.2964 | 0.3 |
| 116 | 19.26 | 11.3 | 0.494 | 0.2752 | 0.6 |
| 117 | 19.35 | 11.2 | 0.352 | 0.2559 | 0.3 |
| 118 | 19.48 | 11.1 | 0.364 | 0.3055 | 0.3 |
| 119 | 19.54 | 11.1 | 0.369 | 0.2859 | 0.3 |
| 120 | 19.59 | 11.0 | 0.391 | 0.2838 | 0.4 |
| 121 | 19.65 | 11.0 | 0.364 | 0.2842 | 0.4 |
| 122 | 20.02 | 10.7 | 0.567 | 0.2431 | 2.6 |
| 123 | 20.08 | 10.6 | 0.167 | 0.2152 | 0.1 |
| 124 | 20.53 | 10.3 | 1.189 | 0.2559 | 4.1 |
| 125 | 20.88 | 10.0 | 1.048 | 0.2637 | 2.8 |
| 126 | 21.28 | 9.7 | 0.852 | 0.2588 | 2.1 |
| 127 | 21.71 | 9.4 | 1.916 | 0.2725 | 12.1 |
| 128 | 21.95 | 9.2 | 1.445 | 0.2821 | 4.6 |
| 129 | 22.12 | 9.1 | 0.864 | 0.2786 | 2.2 |
| 130 | 22.35 | 8.9 | 0.174 | 0.2962 | 0.1 |
| 131 | 22.42 | 8.9 | 0.335 | 0.2612 | 0.3 |
| 132 | 22.61 | 8.7 | 0.273 | 0.2859 | 0.1 |
| 133 | 22.65 | 8.7 | 0.301 | 0.2943 | 0.2 |
| 134 | 22.68 | 8.7 | 0.152 | 0.3056 | 0.1 |
| 135 | 22.70 | 8.7 | 0.173 | 0.3087 | 0.1 |
| 136 | 22.74 | 8.7 | 0.290 | 0.2970 | 0.3 |
| 137 | 22.77 | 8.6 | 0.154 | 0.3189 | 0.0 |
| 138 | 22.81 | 8.6 | 0.129 | 0.2909 | 0.0 |
| 139 | 22.86 | 8.6 | 0.180 | 0.2935 | 0.1 |
| 140 | 22.91 | 8.5 | 0.310 | 0.3133 | 0.2 |
| 141 | 23.00 | 8.5 | 0.315 | 0.2894 | 0.2 |
| 142 | 23.08 | 8.4 | 0.386 | 0.2923 | 0.3 |
| 143 | 23.13 | 8.4 | 0.309 | 0.2692 | 0.2 |
| 144 | 23.22 | 8.3 | 0.258 | 0.2530 | 0.1 |
| 145 | 23.30 | 8.3 | 0.323 | 0.2088 | 0.3 |
| 146 | 23.35 | 8.2 | 0.249 | 0.2153 | 0.2 |
| 147 | 23.40 | 8.2 | 0.287 | 0.1992 | 0.3 |
| 148 | 23.55 | 8.1 | 0.614 | 0.2895 | 0.7 |
| 149 | 23.67 | 8.0 | 0.561 | 0.3343 | 2.1 |
| 150 | 23.78 | 7.9 | 0.305 | 0.3072 | 0.2 |
| 151 | 23.86 | 7.9 | 0.370 | 0.2567 | 0.3 |
| 152 | 23.91 | 7.9 | 0.265 | 0.2092 | 0.2 |
| 153 | 23.94 | 7.8 | 0.329 | 0.2253 | 0.2 |
| 154 | 24.00 | 7.8 | 0.354 | 0.2581 | 0.2 |
| 155 | 24.10 | 7.7 | 0.468 | 0.2812 | 0.5 |
| 156 | 24.33 | 7.6 | 0.719 | 0.2686 | 1.1 |

The heat capacity comes to 2.47 MJ/(m³ K), and the last column to 5.03 W/(m K). The mean mode moves at 0.78 km/s and has a width of 0.13 THz, against a mean spacing between branches of 24.61/156 = 0.16 THz. Weighted by the particle conductivity, the median speed is 2.60 km/s, the median lifetime 9.9 ps and the median mean free path 21 nm.

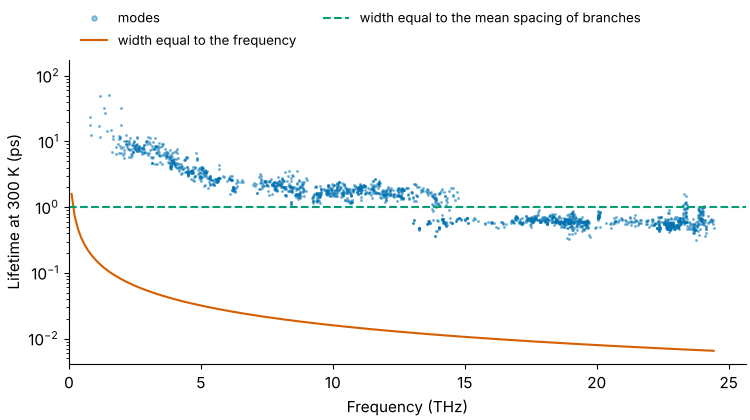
The lifetimes at 300 K of 1,869 modes of S6, picked at random from the mesh's distinct wave vectors. Modes below the dashed line overlap their neighbours, as do some above it where branches crowd. Below the solid line a mode would hardly oscillate, and none of those drawn lies there.

#### The conductivity

Conductivities are in W/(m K). x, y and z are the Cartesian axes in which the conventional cell's unit vectors are a = (1.000, 0.000, 0.000), b = (−0.500, 0.866, 0.000), c = (0.000, 0.000, 1.000).

| T (K) | xx | yy | zz | yz | xz | xy | Mean as particles | Mean between branches | Mean in total | Width ÷ frequency, capped at 100%, mean by heat capacity |
| --- | --- | --- | --- | --- | --- | --- | --- | --- | --- | --- |
| 50 | 49.577 | 49.577 | 21.144 | 0.000 | 0.000 | 0.000 | 40.060 | 0.039 | 40.099 | 0.1% |
| 100 | 22.932 | 22.932 | 8.118 | 0.000 | 0.000 | 0.000 | 17.816 | 0.178 | 17.994 | 0.2% |
| 150 | 14.703 | 14.703 | 4.893 | 0.000 | 0.000 | 0.000 | 11.106 | 0.327 | 11.433 | 0.4% |
| 200 | 10.874 | 10.874 | 3.502 | 0.000 | 0.000 | 0.000 | 7.955 | 0.462 | 8.416 | 0.6% |
| 300 | 7.390 | 7.390 | 2.298 | 0.000 | 0.000 | 0.000 | 5.033 | 0.660 | 5.693 | 1.0% |
| 400 | 5.807 | 5.807 | 1.779 | 0.000 | 0.000 | 0.000 | 3.684 | 0.781 | 4.464 | 1.4% |
| 500 | 4.903 | 4.903 | 1.495 | 0.000 | 0.000 | 0.000 | 2.910 | 0.857 | 3.767 | 1.8% |
| 600 | 4.315 | 4.315 | 1.317 | 0.000 | 0.000 | 0.000 | 2.408 | 0.908 | 3.316 | 2.2% |
| 750 | 3.735 | 3.735 | 1.148 | 0.000 | 0.000 | 0.000 | 1.915 | 0.958 | 2.873 | 2.8% |
| 900 | 3.351 | 3.351 | 1.042 | 0.000 | 0.000 | 0.000 | 1.590 | 0.991 | 2.581 | 3.4% |

At 300 K the principal values are 2.30, 7.39 and 7.39, and the terms between branches give 12% of the mean. From 300 to 600 K the mean goes as T to the power −0.78, where particles with a classical heat capacity would give −1. The value at 50 K hangs on few modes, and is the least sure.

With the heat capacity C, the mean conductivity gives the diffusivity κ/C, which sets how fast a change of temperature spreads, and the effusivity √(κC), which sets how much heat a surface takes up.

| T (K) | κ (W/(m K)) | C (MJ/(m³ K)) | Diffusivity (mm²/s) | Effusivity (W √s/(m² K)) |
| --- | --- | --- | --- | --- |
| 100 | 18.0 | 0.817 | 22.0 | 3840 |
| 300 | 5.69 | 2.47 | 2.30 | 3750 |
| 600 | 3.32 | 3.27 | 1.01 | 3290 |

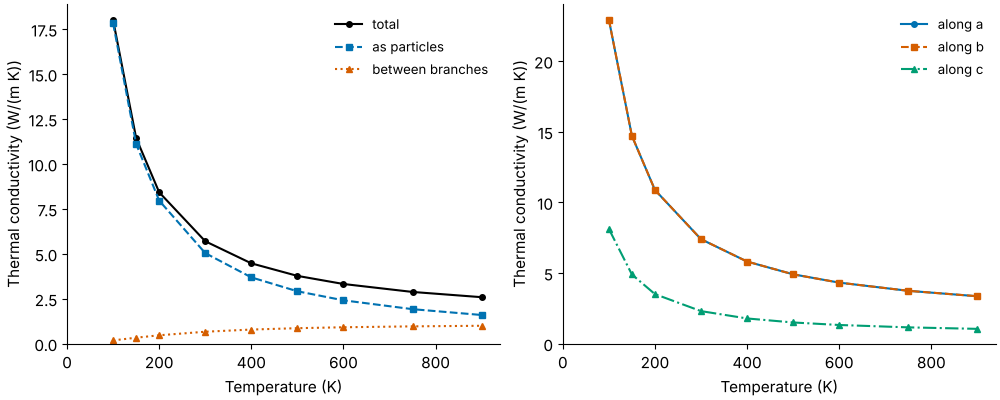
The lattice's thermal conductivity of S6, from the first run (on a mesh, with Lorentzian lines), as the mean over directions with its two parts (left), and in total along the conventional cell's axes (right).

#### Which phonons carry it

| Frequency (THz) | Particle conductivity at 300 K (mW/(m K)) |
| --- | --- |
| 0.00 to 1.22 | 667.8 |
| 1.22 to 2.44 | 1948.0 |
| 2.44 to 3.67 | 768.5 |
| 3.67 to 4.89 | 640.0 |
| 4.89 to 6.11 | 147.0 |
| 6.11 to 7.33 | 339.7 |
| 7.33 to 8.55 | 53.3 |
| 8.55 to 9.77 | 28.7 |
| 9.77 to 11.00 | 62.0 |
| 11.00 to 12.22 | 127.3 |
| 12.22 to 13.44 | 116.8 |
| 13.44 to 14.66 | 33.0 |
| 14.66 to 15.88 | 20.3 |
| 15.88 to 17.11 | 26.9 |
| 17.11 to 18.33 | 9.6 |
| 18.33 to 19.55 | 4.4 |
| 19.55 to 20.77 | 6.9 |
| 20.77 to 21.99 | 21.9 |
| 21.99 to 23.21 | 4.8 |
| 23.21 to 24.44 | 6.4 |

| Mean free path up to (nm) | Share of the particle conductivity |
| --- | --- |
| 0.48 | 0.4% |
| 0.96 | 1.5% |
| 1.9 | 5.1% |
| 3.9 | 11.4% |
| 7.7 | 20.5% |
| 15 | 39.9% |
| 31 | 59.7% |
| 62 | 64.6% |
| 124 | 75.1% |

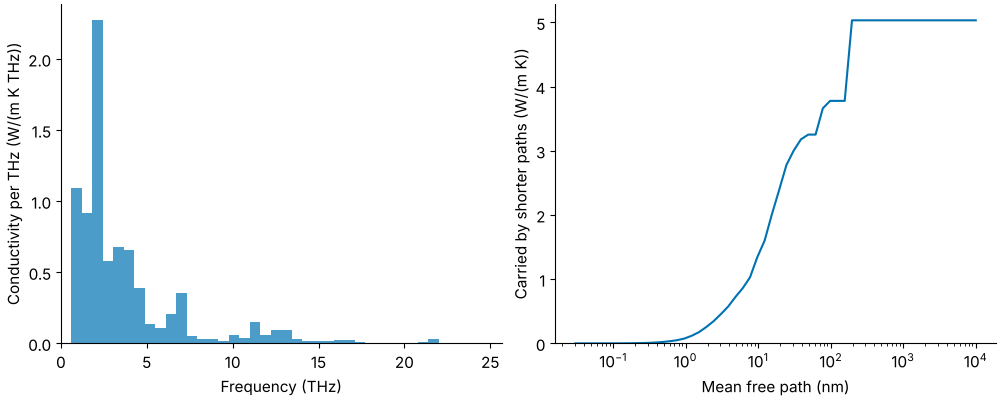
Which phonons of S6 carry the particle part of the conductivity at 300 K, by frequency (left) and accumulated over mean free path (right). Half of it comes from under 2.3 THz, and half from paths shorter than 21 nm.

Walls a distance L apart add a rate of about v/L to each mode. This is the mean conductivity with them, taking the terms between branches as unchanged, beside that of an isotopically pure crystal.

| T (K) | Large crystal | L = 10 nm | L = 30 nm | L = 100 nm | L = 1,000 nm | No isotopes |
| --- | --- | --- | --- | --- | --- | --- |
| 100 | 18.0 | 1.99 | 4.05 | 7.41 | 14.2 | 18.4 |
| 300 | 5.69 | 2.40 | 3.32 | 4.28 | 5.42 | 5.72 |
| 600 | 3.32 | 2.10 | 2.52 | 2.91 | 3.25 | 3.32 |

#### Convergence

At 300 K, as means over directions in W/(m K):

| Run | Wave vectors | Range of the constants (Å) | As particles | Between branches | Total |
| --- | --- | --- | --- | --- | --- |
| Main | 75 | 4.99 | 5.033 | 0.660 | 5.693 |
| Coarser mesh | 48 | 4.99 | 4.108 | 0.719 | 4.827 |
| Coarser mesh and shorter range | 48 | 4.01 | 3.838 | 0.719 | 4.557 |

The bar below also uses the test against r²SCAN+rVV10 that was made for the thermal expansion, in which the potential's harmonic forces were 1.03 times DFT's, and its anharmonic ones 1.08 times.

The runs' differences give an error bar on the mean at 300 K. Where the finer mesh gives more, what a mesh misses is taken to go as its spacing. The particle part goes as the harmonic constants to the power 3.5, over the square of the cubic ones, and the coherence roughly as the root of the harmonic ones. Scaling each set to match DFT's forces gives the last two rows.

| Source | Arithmetic | Change (W/(m K)) |
| --- | --- | --- |
| Mesh, carried on to an endless one | (5.693 − 4.827)/(∛(75/48) − 1) | 5.399 |
| Range of the constants | 4.557 − 4.827 | −0.270 |
| The potential against DFT, in the particle part | 5.033 × (1.08²/1.03^3.5 − 1) | 0.261 |
| The potential against DFT, in the coherence | 0.660 × (1/√1.03 − 1) | −0.010 |

The root of the sum of their squares is 5.412 W/(m K).

A finite mesh misses the longest sound waves, and relaxation times treat collisions that keep the crystal momentum as if they resisted the flow. Both tend to make the value too low, and leaving out four-phonon scattering and defects makes it too high.

### The polymorph's values

At 300 K the mean is 6 ± 5 W/(m K). That bar is the mean's alone, and covers the mesh and the range of the third-order constants, and the potential's difference from DFT. It doesn't cover the harmonic supercell's size, four-phonon scattering, the shift of frequencies with temperature or defects, which may matter more.

At 300 K S6 conducts 7.39, 7.39 and 2.30 W/(m K) along its conventional axes a, b and c. Half of its particle part comes from mean free paths under 21 nm, and grains of 30 nm would bring the mean down to 3.32 W/(m K).

In S6 a coarser mesh changes the value at 300 K by −15%, so it isn't converged to better than that. No separate long-range electric term is added to the phonons, so the splitting of longitudinal from transverse optical modes is missing at Γ and rough near it. The values are for a perfect crystal, and assume that the phase survives at each temperature.



## Inelastic neutron scattering of polymorph S6

The phonons here are calculated in the learned interatomic potential that was used for the structure search.

A neutron that creates a phonon loses that phonon's energy, so the scattering at each momentum transfer Q maps the spectrum. For one mode of angular frequency ω and eigenvector e, the strength is |Σ b·exp(−Q·U·Q/2)·(Q·e)/√m|²·(n + 1)·ħ/(2ω). Σ runs over the primitive cell's N atoms, b is the natural element's coherent scattering length in pymatgen's table, U the atom's mean square displacement, m its mass and n the mode's occupation. The dynamical matrix is taken at Q with the atoms' positions in its phases, so e already holds the phase factor through which the atoms interfere. S(Q, E) is the sum of the strengths in an energy bin, averaged over the directions of Q, and divided by N and by the bin's width. Modes under 0.1 THz are left out.

### Polymorph S6

The phonons are the learned potential's, from a supercell of 3380 atoms. In each of 40 shells of Q, 0.25 1/Å thick, 100 vectors were drawn at random. The table gives S(Q, E) in thousandths of fm² per meV and atom, averaged over ranges of Q in 1/Å. Empty rows are skipped. Below the optical modes the scattering comes from few of the vectors, and is the least sure. Warming fills the low modes, but its thermal factor also weakens every one-phonon line, so the warm spectrum can lie under the cold one at high energies.

| Energy (meV) | 20 K, Q 0 to 2 | 20 K, Q 2 to 4 | 20 K, Q 4 to 6 | 20 K, Q 6 to 8 | 20 K, Q 8 to 10 | 300 K, Q 2 to 10 |
| --- | --- | --- | --- | --- | --- | --- |
| 0.0 to 2.6 | 0.2 | 0.2 | 0.3 | 0.7 | 6.5 | 17.1 |
| 2.6 to 5.2 | 0.3 | 2.3 | 7.0 | 16.1 | 18.9 | 54.6 |
| 5.2 to 7.7 | 0.7 | 5.0 | 21.3 | 32.2 | 53.8 | 99.8 |
| 7.7 to 10.3 | 1.0 | 12.6 | 35.5 | 64.9 | 114.7 | 157.0 |
| 10.3 to 12.9 | 1.1 | 12.4 | 38.2 | 61.1 | 92.8 | 117.7 |
| 12.9 to 15.5 | 1.2 | 13.5 | 36.4 | 71.6 | 93.3 | 106.7 |
| 15.5 to 18.1 | 1.3 | 12.8 | 34.9 | 64.8 | 88.9 | 88.7 |
| 18.1 to 20.7 | 1.1 | 10.2 | 25.4 | 57.2 | 77.7 | 67.5 |
| 20.7 to 23.2 | 0.9 | 9.0 | 24.2 | 47.0 | 62.3 | 52.4 |
| 23.2 to 25.8 | 0.5 | 4.3 | 13.1 | 24.4 | 35.3 | 26.6 |
| 25.8 to 28.4 | 0.4 | 2.0 | 7.5 | 15.9 | 19.4 | 14.7 |
| 28.4 to 31.0 | 0.5 | 5.1 | 10.9 | 20.4 | 26.5 | 19.3 |
| 31.0 to 33.6 | 0.9 | 12.7 | 33.4 | 55.9 | 81.2 | 52.8 |
| 33.6 to 36.1 | 1.0 | 14.5 | 37.0 | 68.4 | 96.1 | 60.1 |
| 36.1 to 38.7 | 0.5 | 7.6 | 19.1 | 34.0 | 50.4 | 30.3 |
| 38.7 to 41.3 | 0.8 | 12.1 | 32.0 | 58.4 | 88.0 | 50.4 |
| 41.3 to 43.9 | 1.1 | 11.0 | 28.3 | 50.9 | 70.9 | 41.7 |
| 43.9 to 46.5 | 1.3 | 9.9 | 25.4 | 47.5 | 72.9 | 39.2 |
| 46.5 to 49.1 | 1.0 | 6.2 | 17.8 | 29.2 | 46.5 | 24.8 |
| 49.1 to 51.6 | 0.8 | 4.8 | 12.0 | 23.3 | 36.9 | 18.8 |
| 51.6 to 54.2 | 0.5 | 4.0 | 10.3 | 18.2 | 30.5 | 15.3 |
| 54.2 to 56.8 | 0.4 | 5.2 | 14.1 | 23.4 | 36.4 | 18.9 |
| 56.8 to 59.4 | 1.1 | 10.3 | 25.3 | 46.2 | 69.9 | 35.7 |
| 59.4 to 62.0 | 0.4 | 3.5 | 8.7 | 15.3 | 24.8 | 12.3 |
| 62.0 to 64.5 | 0.2 | 0.8 | 2.3 | 3.1 | 5.7 | 2.8 |
| 64.5 to 67.1 | 0.1 | 1.3 | 3.2 | 4.1 | 8.8 | 4.1 |
| 67.1 to 69.7 | 0.2 | 1.9 | 6.4 | 10.3 | 14.5 | 7.7 |
| 69.7 to 72.3 | 0.4 | 4.9 | 11.3 | 22.5 | 36.0 | 17.2 |
| 72.3 to 74.9 | 0.6 | 7.4 | 17.1 | 31.5 | 51.9 | 24.7 |
| 74.9 to 77.5 | 1.0 | 6.6 | 16.5 | 30.3 | 49.2 | 23.3 |
| 77.5 to 80.0 | 1.7 | 10.6 | 27.6 | 49.4 | 81.6 | 38.1 |
| 80.0 to 82.6 | 0.8 | 5.2 | 13.8 | 23.9 | 38.7 | 18.3 |
| 82.6 to 85.2 | 0.2 | 3.0 | 6.9 | 12.8 | 19.7 | 9.5 |
| 85.2 to 87.8 | 0.2 | 1.8 | 3.9 | 8.0 | 13.3 | 6.0 |
| 87.8 to 90.4 | 0.2 | 1.8 | 4.8 | 8.9 | 13.1 | 6.3 |
| 90.4 to 92.9 | 0.7 | 3.9 | 9.9 | 19.5 | 29.2 | 13.7 |
| 92.9 to 95.5 | 2.9 | 10.0 | 28.9 | 58.1 | 81.1 | 39.0 |
| 95.5 to 98.1 | 1.9 | 6.5 | 18.8 | 32.2 | 50.7 | 23.7 |
| 98.1 to 100.7 | 1.7 | 6.1 | 14.6 | 28.5 | 45.6 | 20.8 |
| 100.7 to 103.3 | 0.1 | 0.5 | 0.9 | 1.7 | 3.5 | 1.4 |

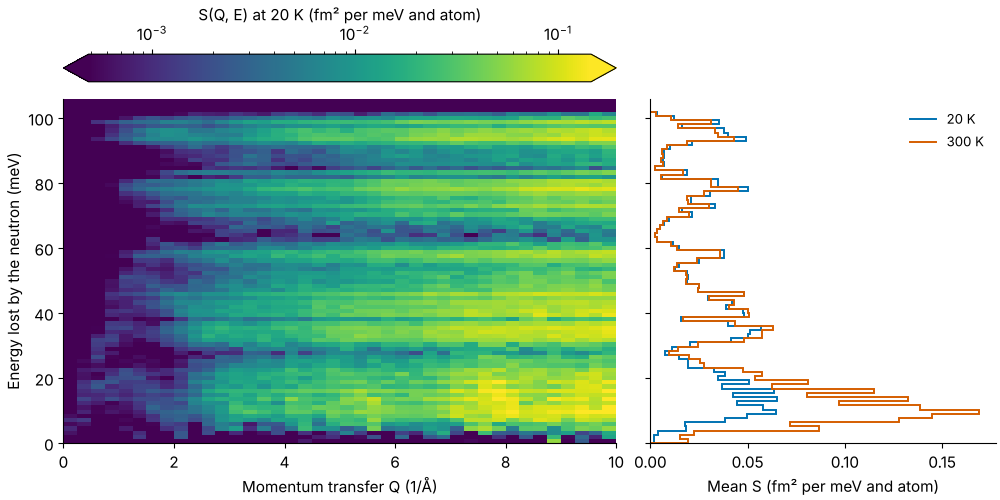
The coherent one-phonon scattering by a powder of S6 at 20 K (left, on a logarithmic scale), and its mean over Q from 2 to 10 1/Å at two temperatures (right). The speckle comes from sampling 100 vectors in each shell of Q.

These are the peaks of the mean spectrum at 20 K. A peak is a bin, 1.29 meV wide, that stands over three combined standard errors above the dip between it and any higher one. The search starts after the first bin that lies wholly above 0.1 THz, and at most the ten highest are listed.

| Energy (meV) | THz | S (fm² per meV and atom) | Standard error of S over ten batches of directions |
| --- | --- | --- | --- |
| 9.7 | 2.34 | 0.0644 | ±0.0031 |
| 13.6 | 3.28 | 0.0651 | ±0.0028 |
| 16.1 | 3.90 | 0.0637 | ±0.0018 |
| 18.7 | 4.53 | 0.0505 | ±0.0024 |
| 35.5 | 8.58 | 0.0567 | ±0.0011 |
| 39.4 | 9.52 | 0.0479 | ±0.0013 |
| 45.8 | 11.08 | 0.0480 | ±0.0009 |
| 57.4 | 13.89 | 0.0380 | ±0.0008 |
| 78.1 | 18.88 | 0.0501 | ±0.0005 |
| 93.6 | 22.63 | 0.0492 | ±0.0009 |

### Limits

The bars cover the sampling alone. Incoherent scattering, absorption, scattering by several phonons and the modes' widths are left out, as is which Q and E an instrument can reach. No separate long-range electric term is added to the phonons, so the splitting of longitudinal from transverse optical modes is missing at Γ and rough near it.

## Powder patterns and thermal motion of polymorph S6

DFT here is VASP in r²SCAN+rVV10.

The phonons here are calculated in the learned interatomic potential that was used for the structure search.

A powder pattern is how a laboratory would recognise the phase. The lines' places follow from the cell by Bragg's law, λ = 2d sin θ, and their strengths from the structure factor F = Σ f·exp(−2π² g·U·g)·exp(2πi g·r), summed over the atoms. Here g is the reciprocal vector of length 1/d, r an atom's place, U its tensor of mean square displacements, and f its scattering strength. For X-rays f starts at the atomic number and falls with sin θ/λ, and for neutrons it's a fixed length, which doesn't grow with the atomic number. Both come from standard tables for neutral, natural atoms. The wavelength is set to λ = 1.5406 Å (copper Kα₁) throughout.

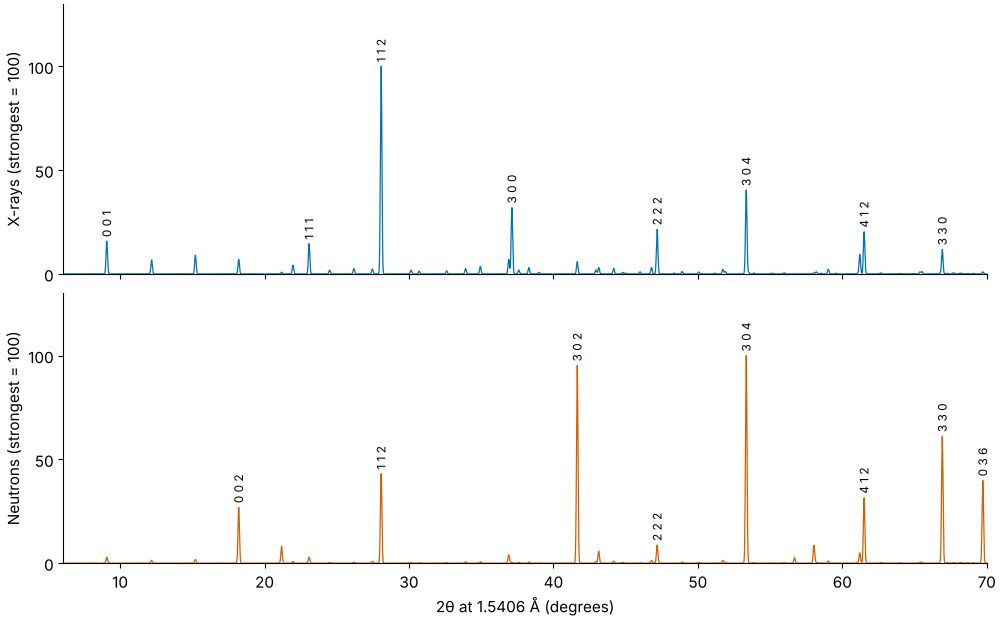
The calculated powder pattern of S6, for X-rays (top) and neutrons (bottom). Lines are given a full width of 0.12°, and some strong peaks are labelled, in the conventional cell of S6, by the reflection that adds the most at their top.

### Polymorph S6

DFT's static cell, in P-3m1, has a = 8.357, b = 8.357 and c = 9.715 Å, with α = 90.0°, β = 90.0° and γ = 120.0°. The thermal strain comes from the learned potential's phonons in twelve strained cells. To first order it is the elastic compliance times Σ E·γ/V, where E is a mode's energy with its zero-point part, γ its Grüneisen tensor and V the volume. At 300 K that gives 0.31%, 0.31% and 0.21% along a, b and c. The cell then has a = 8.383, b = 8.383 and c = 9.735 Å, with α = 90.0°, β = 90.0° and γ = 120.0°, which is 0.8% larger in volume. The fractional coordinates are left as DFT's.

#### Thermal motion

An atom of mass m has U = Σ E·e·e*/(m·ω²), averaged over the mesh's wave vectors and summed over the branches, where E is a mode's energy with its zero-point part and e the atom's part of its eigenvector. These come from the learned potential's harmonic phonons, on a mesh of 8×8×6. A finite mesh misses a little of the longest waves' motion. At 300 K the distinct sites have the following, in Å², with B = 8π²U for the mean.

| Element and Wyckoff letter | x | y | z | Least U | Middle | Greatest | Mean U | B |
| --- | --- | --- | --- | --- | --- | --- | --- | --- |
| O i | 0.4562 | 0.5438 | 0.1390 | 0.0042 | 0.0043 | 0.0083 | 0.0056 | 0.44 |
| O i | 0.2069 | 0.7931 | 0.3550 | 0.0041 | 0.0046 | 0.0096 | 0.0061 | 0.48 |
| O i | 0.5426 | 0.4574 | 0.3508 | 0.0042 | 0.0045 | 0.0082 | 0.0056 | 0.44 |
| O i | 0.1237 | 0.8763 | 0.1417 | 0.0042 | 0.0043 | 0.0077 | 0.0054 | 0.43 |
| O i | 0.5850 | 0.7925 | 0.8562 | 0.0041 | 0.0043 | 0.0078 | 0.0054 | 0.43 |
| O i | 0.7561 | 0.8780 | 0.6458 | 0.0039 | 0.0042 | 0.0075 | 0.0052 | 0.41 |
| As j | 0.3346 | 0.3372 | 0.2547 | 0.0028 | 0.0031 | 0.0050 | 0.0037 | 0.29 |
| Er a | 0.0000 | 0.0000 | 0.0000 | 0.0037 | 0.0053 | 0.0053 | 0.0048 | 0.38 |
| Er d | 0.6667 | 0.3333 | 0.0039 | 0.0038 | 0.0052 | 0.0052 | 0.0047 | 0.37 |
| Er b | 0.0000 | 0.0000 | 0.5000 | 0.0034 | 0.0065 | 0.0065 | 0.0055 | 0.43 |

| T (K) | Mean U of O | Mean U of As | Mean U of Er |
| --- | --- | --- | --- |
| 0 | 0.0026 | 0.0010 | 0.0010 |
| 100 | 0.0031 | 0.0016 | 0.0018 |
| 200 | 0.0042 | 0.0026 | 0.0033 |
| 300 | 0.0056 | 0.0037 | 0.0049 |
| 400 | 0.0070 | 0.0048 | 0.0065 |
| 600 | 0.0100 | 0.0070 | 0.0097 |
| 900 | 0.0147 | 0.0105 | 0.0145 |

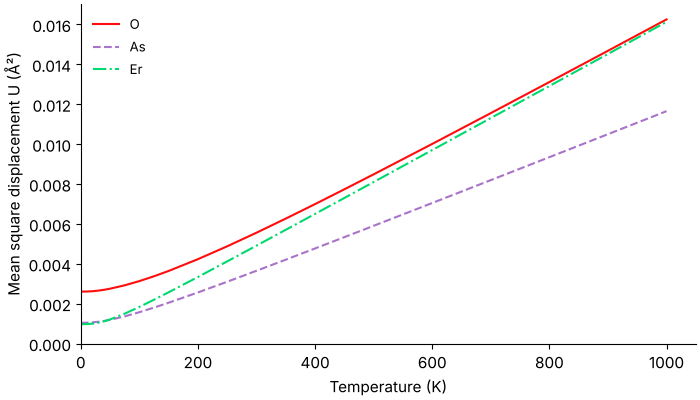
The harmonic mean square displacement along one direction in S6, averaged over directions and over each element's atoms. What remains at 0 K is zero-point motion.

#### The strongest X-ray line, worked through

For 1 1 2, d = 3.1762 Å, so 2θ = 28.07° and sin θ/λ = 0.1574 per Å. Each element's sum is over its atoms in the calculated cell of 52, and holds their phases and thermal factors.

| Element | f (electrons) | Sum, real part | Imaginary part |
| --- | --- | --- | --- |
| O | 6.35 | 1.043 | 0.000 |
| As | 27.98 | 5.942 | 0.000 |
| Er | 60.05 | 3.961 | 0.000 |

Adding f times each sum gives |F| = 410.7 electrons. The line's strength is |F|² times the number of equivalent reflections, 12, times the Lorentz and polarisation factor (1 + cos²2θ)/(sin²θ·cos θ) = 31.2. Neutrons have the same form without the factor 1 + cos²2θ.

#### Lines

From 2θ = 3.1° to 70°, 44 distinct reflections reach 1% of the strongest for X-rays or for neutrons. Reflections that overlap are listed apart.

| h k l | d (Å) | 2θ (°) | Equivalents | X-ray F (electrons) | X-ray strength (strongest = 100) | Neutron F (fm) | Neutron strength (strongest = 100) |
| --- | --- | --- | --- | --- | --- | --- | --- |
| 0 0 1 | 9.7351 | 9.08 | 2 | 125.4 | 15.8 | 15.9 | 3.4 |
| 1 0 0 | 7.2598 | 12.18 | 6 | 63.8 | 6.8 | 8.5 | 1.6 |
| 0 1 1 | 5.8197 | 15.21 | 6 | 65.1 | 4.5 | 8.3 | 1.0 |
| 1 0 1 | 5.8197 | 15.21 | 6 | 65.4 | 4.5 | 8.6 | 1.1 |
| 0 0 2 | 4.8676 | 18.21 | 2 | 170.0 | 7.1 | 96.8 | 32.1 |
| 1 1 0 | 4.1914 | 21.18 | 6 | 39.1 | 0.8 | 35.3 | 9.5 |
| 0 1 2 | 4.0429 | 21.97 | 6 | 60.6 | 1.8 | 8.4 | 0.5 |
| 1 0 2 | 4.0429 | 21.97 | 6 | 69.6 | 2.4 | 8.3 | 0.5 |
| 1 1 1 | 3.8498 | 23.08 | 12 | 127.7 | 14.6 | 16.3 | 3.4 |
| 2 0 0 | 3.6299 | 24.50 | 6 | 67.0 | 1.8 | 9.0 | 0.5 |
| 2 0 1 | 3.4012 | 26.18 | 6 | 68.2 | 1.6 | 9.2 | 0.4 |
| 0 0 3 | 3.2450 | 27.46 | 2 | 153.3 | 2.4 | 26.4 | 1.1 |
| 1 1 2 | 3.1762 | 28.07 | 12 | 410.7 | 100.0 | 76.0 | 51.4 |
| 0 1 3 | 2.9626 | 30.14 | 6 | 66.6 | 1.1 | 7.1 | 0.2 |
| 2 1 0 | 2.7439 | 32.61 | 12 | 58.2 | 1.5 | 7.3 | 0.4 |
| 1 2 1 | 2.6410 | 33.92 | 12 | 60.6 | 1.4 | 8.1 | 0.4 |
| 2 1 1 | 2.6410 | 33.92 | 12 | 53.7 | 1.1 | 7.6 | 0.4 |
| 1 1 3 | 2.5659 | 34.94 | 12 | 99.1 | 3.6 | 11.4 | 0.8 |
| 0 0 4 | 2.4338 | 36.90 | 2 | 356.5 | 7.0 | 73.1 | 4.8 |
| 3 0 0 | 2.4199 | 37.12 | 6 | 438.2 | 31.1 | 11.1 | 0.3 |
| 2 1 2 | 2.3903 | 37.60 | 12 | 59.4 | 1.1 | 8.7 | 0.4 |
| 0 3 1 | 2.3485 | 38.30 | 6 | 99.2 | 1.5 | 10.2 | 0.3 |
| 3 0 1 | 2.3485 | 38.30 | 6 | 102.2 | 1.6 | 13.4 | 0.4 |
| 0 3 2 | 2.1669 | 41.65 | 6 | 82.0 | 0.8 | 136.7 | 40.2 |
| 3 0 2 | 2.1669 | 41.65 | 6 | 201.2 | 5.1 | 184.7 | 73.4 |
| 1 1 4 | 2.1047 | 42.94 | 12 | 89.5 | 1.9 | 15.7 | 1.0 |
| 2 2 0 | 2.0957 | 43.13 | 6 | 121.4 | 1.7 | 55.4 | 6.2 |
| 2 2 1 | 2.0488 | 44.17 | 12 | 111.0 | 2.7 | 17.2 | 1.1 |
| 0 3 3 | 1.9399 | 46.79 | 6 | 133.2 | 1.7 | 27.5 | 1.3 |
| 3 0 3 | 1.9399 | 46.79 | 6 | 121.2 | 1.4 | 12.7 | 0.3 |
| 2 2 2 | 1.9249 | 47.18 | 12 | 336.3 | 21.4 | 54.7 | 10.3 |
| 1 1 5 | 1.7658 | 51.73 | 12 | 120.9 | 2.2 | 22.6 | 1.5 |
| 2 2 3 | 1.7605 | 51.89 | 12 | 88.7 | 1.2 | 12.9 | 0.5 |
| 0 3 4 | 1.7160 | 53.34 | 6 | 470.2 | 15.8 | 115.2 | 18.7 |
| 3 0 4 | 1.7160 | 53.34 | 6 | 579.6 | 24.1 | 266.2 | 100.0 |
| 0 0 6 | 1.6225 | 56.69 | 2 | 26.4 | 0.0 | 85.6 | 3.1 |
| 2 2 4 | 1.5881 | 58.03 | 12 | 23.6 | 0.1 | 64.1 | 10.1 |
| 1 4 1 | 1.5636 | 59.03 | 12 | 98.6 | 1.1 | 16.6 | 0.7 |
| 4 1 1 | 1.5636 | 59.03 | 12 | 98.1 | 1.1 | 15.8 | 0.6 |
| 1 1 6 | 1.5131 | 61.21 | 12 | 299.2 | 9.4 | 51.1 | 6.0 |
| 1 4 2 | 1.5064 | 61.51 | 12 | 271.5 | 7.7 | 6.9 | 0.1 |
| 4 1 2 | 1.5064 | 61.51 | 12 | 348.9 | 12.7 | 128.6 | 37.4 |
| 3 3 0 | 1.3971 | 66.92 | 6 | 515.3 | 11.5 | 269.6 | 72.8 |
| 0 3 6 | 1.3476 | 69.72 | 6 | 158.6 | 1.0 | 223.6 | 47.4 |

### Limits

Texture, absorption, anomalous scattering and diffuse scattering are left out. No separate long-range electric term is added to the phonons, so the splitting of longitudinal from transverse optical modes is missing at Γ and rough near it.

## Local structure and the atoms' vibrations of polymorph S6

The phonons here are calculated in the learned interatomic potential that was used for the structure search.

Total scattering and X-ray absorption fine structure see distances between atoms, blurred by vibration. Neighbours tend to move together, so the blur is less than their separate motions would give. For two atoms joined by the unit vector d, the mean square relative displacement is σ² = d·U₁·d + d·U₂·d − 2⟨(d·u₁)(d·u₂)⟩, where U is an atom's own mean square displacement and the last term is summed over all the phonons with their phases.

### Polymorph S6

The phonons are the learned potential's, from a supercell of 3380 atoms and a mesh of 8×8×6 wave vectors. Distances are those of its static structure, with no thermal expansion.

#### Near contacts

Each row is a set of contacts that symmetry makes equal, in the first shell of its two elements. Two elements are listed if their shortest distance is within 1.25 times the larger of their nearest-neighbour distances. A shell ends at the widest gap in their distances that begins within 1.35 times the shortest. σ² is in Å². The last column is the share of the two atoms' separate motion at 300 K that their moving together removes.

| Pair | Length (Å) | In the primitive cell | σ² at 20 K | σ² at 100 K | σ² at 200 K | σ² at 300 K | σ² at 450 K | σ² at 600 K | Correlation |
| --- | --- | --- | --- | --- | --- | --- | --- | --- | --- |
| As–O | 1.765 | 12 | 0.0018 | 0.0018 | 0.0019 | 0.0021 | 0.0024 | 0.0029 | 74% |
| As–O | 1.772 | 12 | 0.0019 | 0.0019 | 0.0019 | 0.0021 | 0.0025 | 0.0030 | 73% |
| As–O | 1.825 | 12 | 0.0021 | 0.0022 | 0.0023 | 0.0026 | 0.0032 | 0.0039 | 66% |
| As–O | 1.859 | 12 | 0.0024 | 0.0024 | 0.0026 | 0.0030 | 0.0038 | 0.0048 | 62% |
| As–O | 1.863 | 12 | 0.0024 | 0.0024 | 0.0027 | 0.0031 | 0.0039 | 0.0049 | 61% |
| As–O | 1.869 | 12 | 0.0024 | 0.0025 | 0.0028 | 0.0033 | 0.0042 | 0.0052 | 60% |
| Er–O | 2.269 | 6 | 0.0025 | 0.0027 | 0.0035 | 0.0044 | 0.0060 | 0.0076 | 51% |
| Er–O | 2.272 | 6 | 0.0025 | 0.0027 | 0.0035 | 0.0044 | 0.0060 | 0.0076 | 50% |
| Er–O | 2.282 | 6 | 0.0024 | 0.0028 | 0.0036 | 0.0046 | 0.0063 | 0.0081 | 50% |
| Er–O | 2.285 | 6 | 0.0025 | 0.0028 | 0.0036 | 0.0046 | 0.0062 | 0.0080 | 48% |

Where a shell is narrow, a measurement sees its thermal σ² and the static variance of its lengths added together. By kind, and split at any gap of over 0.2 Å, these are:

| Pair | Contacts in the primitive cell | Mean length (Å) | Static variance (Å²) | Thermal σ² at 20 K (Å²) | At 300 K | Range of lengths (Å) | Range of σ² at 300 K |
| --- | --- | --- | --- | --- | --- | --- | --- |
| As–O | 72 | 1.826 | 0.0018 | 0.0022 | 0.0027 | 1.765 to 1.869 | 0.0021 to 0.0033 |
| Er–O | 24 | 2.277 | 0.0000 | 0.0025 | 0.0045 | 2.269 to 2.285 | 0.0044 to 0.0046 |

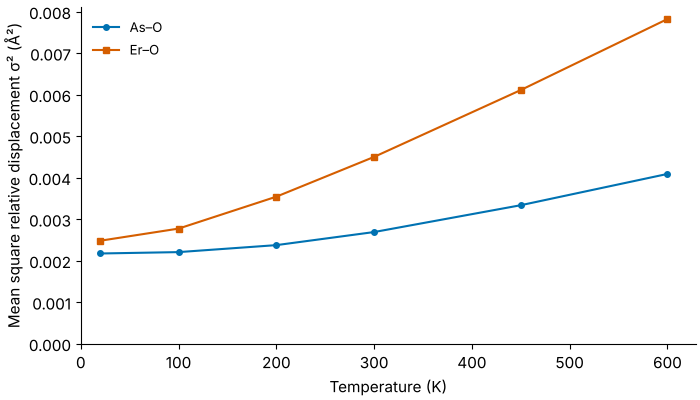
The mean σ² of each kind of near contact in S6. A stiff bond has a small value that rises slowly.

#### Pair distribution

Every pair within 13.5 Å adds a Gaussian of variance σ² at its distance. With ρᵢⱼ(r) the pairs of two elements per Å and per atom, each counted from both of its atoms, ρ the atoms per Å³ and w an element's weight, G(r) = Σ wᵢ·wⱼ·ρᵢⱼ(r)/(⟨w⟩²·r) − 4πr·ρ. Here ρ = 1/11.271. For X-rays w is taken as the atomic number, and for neutrons it is the natural element's scattering length in pymatgen's table. At 300 K, in 1/Å²:

| r (Å) | X-rays | neutrons |
| --- | --- | --- |
| 1.20 | −1.34 | −1.34 |
| 1.30 | −1.45 | −1.45 |
| 1.40 | −1.56 | −1.56 |
| 1.50 | −1.67 | −1.67 |
| 1.60 | −1.78 | −1.78 |
| 1.70 | −0.53 | −0.12 |
| 1.80 | 4.38 | 6.28 |
| 1.90 | 1.71 | 2.85 |
| 2.00 | −2.02 | −1.96 |
| 2.10 | −2.21 | −2.24 |
| 2.20 | −0.36 | −0.87 |
| 2.30 | 1.22 | 0.99 |
| 2.40 | −1.63 | −0.48 |
| 2.50 | −2.41 | −1.05 |
| 2.60 | −1.68 | 2.76 |
| 2.70 | 0.97 | 2.98 |
| 2.80 | 1.64 | 0.07 |
| 2.90 | −2.57 | −2.41 |
| 3.00 | −2.99 | −1.86 |
| 3.10 | −2.70 | −1.09 |
| 3.20 | −2.15 | −0.97 |
| 3.30 | −1.30 | −0.27 |
| 3.40 | 0.10 | 1.61 |
| 3.50 | −0.31 | 0.92 |
| 3.60 | 2.87 | −0.08 |
| 3.70 | 13.75 | 0.90 |
| 3.80 | 5.73 | −1.47 |
| 3.90 | −2.11 | −2.87 |
| 4.00 | −2.88 | −2.27 |
| 4.10 | −1.44 | 0.42 |
| 4.20 | 0.48 | 2.87 |
| 4.30 | −1.49 | −0.64 |
| 4.40 | −0.98 | −1.21 |
| 4.50 | 0.48 | 0.94 |
| 4.60 | −0.24 | 1.36 |
| 4.70 | 1.32 | 1.87 |
| 4.80 | 6.56 | 3.56 |
| 4.90 | 2.09 | 0.03 |
| 5.00 | −2.20 | −1.08 |
| 5.10 | −2.86 | −0.04 |
| 5.20 | −4.23 | −1.72 |
| 5.30 | −4.63 | −3.49 |
| 5.40 | −2.53 | −2.18 |
| 5.50 | 0.58 | 0.66 |
| 5.60 | 2.09 | 3.03 |
| 5.70 | 0.30 | 2.88 |
| 5.80 | −1.92 | 1.17 |
| 5.90 | −0.17 | 1.27 |
| 6.00 | 4.57 | −0.03 |
| 6.10 | 5.36 | −0.37 |
| 6.20 | −1.88 | −2.18 |
| 6.30 | −5.06 | −3.22 |
| 6.40 | −4.96 | −3.36 |
| 6.50 | −5.47 | −4.11 |
| 6.60 | −4.79 | −3.57 |
| 6.70 | −0.59 | −0.52 |
| 6.80 | 6.70 | 4.17 |
| 6.90 | 7.56 | 5.18 |
| 7.00 | 2.33 | 4.35 |
| 7.10 | −1.75 | 3.27 |
| 7.20 | −2.43 | 2.19 |
| 7.30 | 0.92 | 2.00 |
| 7.40 | 0.90 | 1.42 |
| 7.50 | −1.92 | 0.17 |
| 7.60 | 1.04 | −0.22 |
| 7.70 | 10.19 | −0.51 |
| 7.80 | 10.08 | −2.08 |
| 7.90 | 0.92 | −3.44 |
| 8.00 | −4.23 | −3.16 |

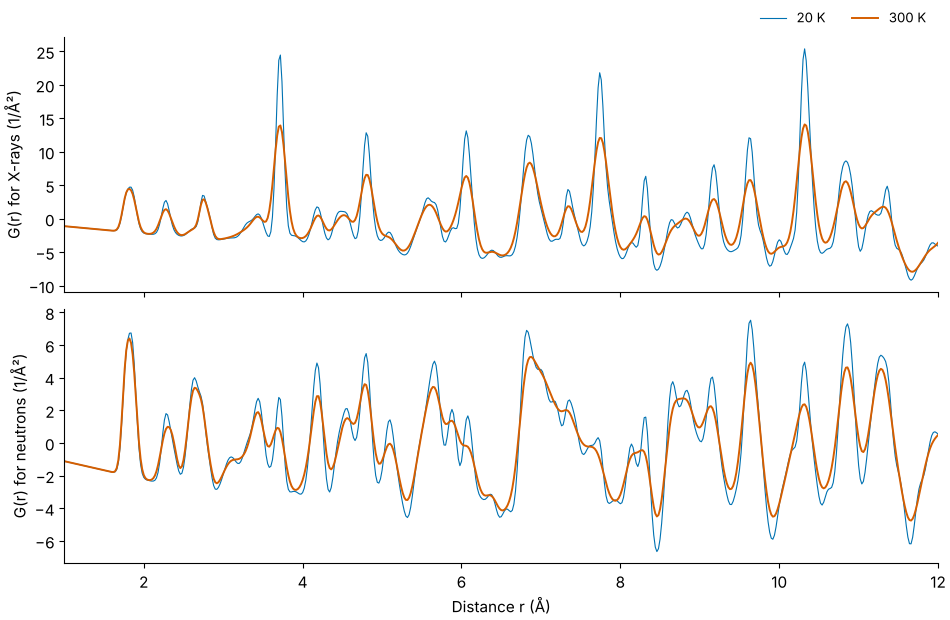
The reduced pair distribution function of S6 at 20 and 300 K, weighted for X-rays and for neutrons. The peaks' widths come from harmonic vibration alone, with no instrument's blur.

#### Kinetic energies and isotopes

An atom's kinetic energy K is half of its share of every mode's energy, and its mean force constant is its mass times its mean square angular frequency. K exceeds the classical 3kT/2 by an amount that, when hot, goes as the force constant over the mass, so among one element's sites the stiffest draws the heavy isotopes most. Modes too soft to count elsewhere are given their classical energy here. For a nominal isotope one unit heavier than the element's mean mass m, whether or not it has one, ln β = (K/kT − 3/2)/(m + 1), to first order in the mass. For the first site below at 300 K that is (57.768/25.852 − 1.5)/(16.00 + 1) = 43.21×10⁻³. Between two phases at equilibrium the difference of their 1000 ln β is the vibrational part of the fractionation, per thousand. In the heaviest elements the nucleus's size matters more.

| Element | Atoms | Nearest neighbour (Å) | K at 20 K (meV) | K at 300 K | K at 600 K | Force constant (N/m) | 1000 ln β at 300 K | At 600 K |
| --- | --- | --- | --- | --- | --- | --- | --- | --- |
| O | 6 | 1.863 | 47.151 | 57.768 | 88.006 | 275 | 43.21 | 11.89 |
| O | 6 | 1.772 | 51.015 | 61.173 | 90.125 | 334 | 50.96 | 14.30 |
| O | 6 | 1.765 | 51.741 | 61.524 | 90.321 | 339 | 51.76 | 14.52 |
| O | 6 | 1.869 | 47.180 | 57.754 | 87.997 | 275 | 43.18 | 11.88 |
| O | 6 | 1.859 | 47.789 | 58.110 | 88.192 | 280 | 43.99 | 12.10 |
| O | 6 | 1.825 | 50.272 | 60.007 | 89.343 | 312 | 48.31 | 13.41 |
| As | 12 | 1.765 | 30.662 | 48.583 | 82.851 | 648 | 5.00 | 1.35 |
| Er | 1 | 2.272 | 11.846 | 40.299 | 78.336 | 209 | 0.35 | 0.09 |
| Er | 2 | 2.269 | 11.767 | 40.271 | 78.322 | 205 | 0.34 | 0.09 |
| Er | 1 | 2.282 | 11.329 | 40.221 | 78.297 | 198 | 0.33 | 0.09 |

### Limits

The motion is harmonic, so the peaks are symmetric. These values have no error bar of their own. No separate long-range electric term is added to the phonons, so the splitting of longitudinal from transverse optical modes is missing at Γ and rough near it.

## Optical properties of ErAs3O9 in polymorph S6

It is one ordered structure, in space group P-3m1.

#### Set-up

The cell has 52 atoms, and these vectors in Å, which fix the axes x, y and z and all fractional coordinates: a₁ = (8.3574, 0.0000, 0.0000); a₂ = (-4.1787, 7.2377, 0.0000); a₃ = (0.0000, 0.0000, 9.7148). The 4f electrons of Er are kept in the core, so their levels, moments and transitions are left out. The ground state is that of r²SCAN+rVV10 in VASP, at 600 eV on a 3×3×2 mesh, with 432 valence electrons.

```
       N       E                     dE             d eps       ncg     rms          rms(c)
DAV:   1    -0.612120688583E+03   -0.61212E+03   -0.10714E+01  5325   0.186E+01    0.393E+00
DAV:   2    -0.612168146455E+03   -0.47458E-01   -0.83447E-01  5445   0.353E+00    0.231E+00
DAV:   3    -0.612162426837E+03    0.57196E-02   -0.13268E-01  5805   0.176E+00    0.567E-01
DAV:   4    -0.612160508495E+03    0.19183E-02   -0.15856E-02  5280   0.788E-01    0.261E-01
DAV:   5    -0.612159771948E+03    0.73655E-03   -0.58731E-03  6000   0.375E-01    0.433E-02
DAV:   6    -0.612159835546E+03   -0.63598E-04   -0.67459E-04  5235   0.130E-01    0.257E-02
DAV:   7    -0.612159870617E+03   -0.35072E-04   -0.87279E-05  4170   0.509E-02    0.143E-02
DAV:   8    -0.612159866907E+03    0.37106E-05   -0.15097E-05  2700   0.335E-02
   1 F= -.61215987E+03 E0= -.61215987E+03  d E =-.557063E-36
```

Its density was then held while many empty bands were found on other meshes. ε₂ is the sum of the squared dipoles of all the vertical transitions at each energy, integrated by tetrahedra, and ε₁ follows from it by the Kramers–Kronig relation. This treats electrons and holes as independent, so it has no excitons, no local fields and no transitions that need a phonon. These are the optical run's main settings.

```
ENCUT = 600
NBANDS = 389
ISMEAR = -5
SIGMA = 0.03
METAGGA = R2SCAN
LUSE_VDW = True
BPARAM = 11.95
CPARAM = 0.0093
ICHARG = 11
LOPTICS = True
OMEGAMAX = 120
NEDOS = 12001
CSHIFT = 1e-06
```

#### Convergence

On the 3×3×2 mesh VASP's real part begins with the static tensor:

```
  frequency dependent      REAL DIELECTRIC FUNCTION (independent particle, no local field effects) density-density
     E(ev)        X           Y           Z          XY          YZ          ZX
    0.000000    3.697055    3.697055    3.466025   -0.000000   -0.000000    0.000000
```

On the 4×4×3 mesh VASP's real part begins with the static tensor:

```
  frequency dependent      REAL DIELECTRIC FUNCTION (independent particle, no local field effects) density-density
     E(ev)        X           Y           Z          XY          YZ          ZX
    0.000000    3.712226    3.712226    3.484352   -0.000000   -0.000000   -0.000000
```

| Mesh | Distinct points | Bands | Complete to (eV) | Least direct gap (eV) | ε₁(0) along x | Along y | Along z | Mean |
| --- | --- | --- | --- | --- | --- | --- | --- | --- |
| 3×3×2 | 6 | 390 | 25.11 | 4.200 | 3.697 | 3.697 | 3.466 | 3.620 |
| 4×4×3 | 9 | 390 | 25.18 | 4.200 | 3.712 | 3.712 | 3.484 | 3.636 |

A run is complete up to its top band's lowest level, measured from the valence top. VASP rounds the number of bands up to suit its processors, so two meshes can have unlike numbers. The finer mesh is the one used from here on. As a check, the static limit was also summed directly from the dipoles at the mesh's points, as ε = 1 + (8π e²/V) Σ w r²/ΔE, where r² is the squared dipole as a mean over x, y and z, with e² = 14.400 eV Å, V = 587.63 Å³ and w each point's weight with its spins. That gives 3.622, against 3.636 from VASP. Up to 23 eV, where both runs are complete, this sum is 3.493 on the coarser mesh and 3.492 on the finer. The table shows how this sum and the oscillator strengths build up with the transitions' energy.

| Up to (eV) | ε₁(0) so far | Electrons' worth of strength |
| --- | --- | --- |
| 5 | 1.024 | 0.23 |
| 6 | 1.210 | 2.70 |
| 7 | 1.417 | 6.35 |
| 8 | 1.576 | 10.17 |
| 9 | 1.777 | 16.36 |
| 10 | 2.055 | 27.08 |
| 11 | 2.350 | 41.00 |
| 12 | 2.633 | 56.87 |
| 14 | 2.956 | 79.81 |
| 16 | 3.135 | 96.80 |
| 18 | 3.285 | 115.23 |
| 20 | 3.387 | 130.83 |
| 22 | 3.464 | 145.38 |
| 24 | 3.513 | 156.20 |
| 26 | 3.540 | 163.32 |
| 28 | 3.550 | 166.54 |
| 30 | 3.563 | 170.92 |
| all | 3.622 | 201.44 |

A complete set of bands would give about the cell's 432 electrons, so 231 are missing, all in transitions above 25.18 eV. One electron's strength at the energy ΔE adds (4π e² ħ²/mV)/ΔE² = 2.35 eV²/ΔE² to the static permittivity. So the permittivity here is too low, by at most 231 × 2.35/25.18² = 0.85, and by less as far as those transitions lie higher.

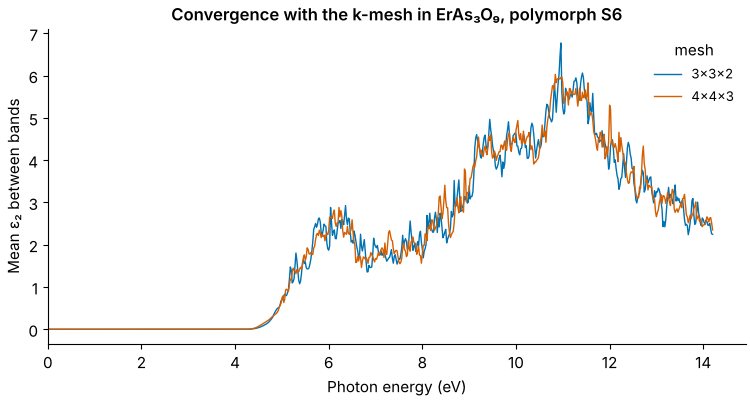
The mean ε₂ of transitions between bands on each k-mesh, as calculated, with no shift and no further smoothing.

#### The gap

The band edges were sought on the finer mesh and in a further run at the held density, at Γ and at the band edges' own points. These are VASP's levels in eV round the gap, where the edges and the least direct gap lie.

```
 k-point     7 :       0.5000    0.0000    0.3333
  band No.  band energies     occupation
    215       1.9266      2.00000
    216       1.9802      2.00000
    217       6.8579      0.00000
    218       7.0070      0.00000
 k-point     1 :       0.0000    0.0000    0.0000
  band No.  band energies     occupation
    215       1.8934      2.00000
    216       1.8935      2.00000
    217       6.0938      0.00000
    218       6.9714      0.00000
```

So r²SCAN+rVV10 has the valence top at (0.5, 0, 0.333) and the conduction bottom at Γ, and its gap is 6.0938 − 1.9802 = 4.114 eV. The least direct gap is 4.200 eV, at Γ.

A semilocal functional tends to make gaps too narrow, so the levels were calculated again in the hybrid HSE06. A gap needs fewer k-points than a spectrum does. It was run at 500 eV on a 2×2×2 mesh, with the band edges' own points added at no weight where the mesh lacks them. r²SCAN was run first with the same settings and no rVV10, to give the starting orbitals and a gap to compare with.

```
 k-point     4 :       0.5000    0.0000    0.5000
  band No.  band energies     occupation
    215       1.9372      2.00000
    216       1.9969      2.00000
    217       6.8731      0.00000
    218       7.0455      0.00000
 k-point     1 :       0.0000    0.0000    0.0000
  band No.  band energies     occupation
    215       1.9090      2.00000
    216       1.9090      2.00000
    217       6.1341      0.00000
    218       6.9968      0.00000
```

Its gap is 6.1341 − 1.9969 = 4.137 eV, and its least direct gap among these few points 4.225 eV. The hybrid then took these settings and cycles.

```
ENCUT = 500
NBANDS = 240
GGA = PE
LHFCALC = True
HFSCREEN = 0.20787
PRECFOCK = Fast
```

```
       N       E                     dE             d eps       ncg     rms          rms(c)
DAV:   1    -0.432111429287E+03   -0.43211E+03   -0.14335E+01  3396   0.210E+01    0.689E+00
DAV:   2    -0.432375467749E+03   -0.26404E+00   -0.23779E+00  4260   0.779E+00    0.586E+00
DAV:   3    -0.432367930201E+03    0.75375E-02   -0.13529E-01  4260   0.186E+00    0.434E+00
DAV:   4    -0.432355378496E+03    0.12552E-01   -0.14287E-02  3396   0.516E-01    0.317E+00
DAV:   5    -0.432347173076E+03    0.82054E-02   -0.25530E-03  2112   0.324E-01    0.230E+00
DAV:   6    -0.432342514273E+03    0.46588E-02   -0.11983E-03  1644   0.275E-01    0.170E+00
DAV:   7    -0.432339972178E+03    0.25421E-02   -0.17299E-03  1848   0.308E-01    0.124E+00
DAV:   8    -0.432338583833E+03    0.13883E-02   -0.11049E-03  1500   0.282E-01    0.922E-01
DAV:   9    -0.432337916985E+03    0.66685E-03   -0.17663E-03  1776   0.291E-01    0.654E-01
DAV:  10    -0.432337561151E+03    0.35583E-03   -0.78825E-04  1440   0.250E-01
   1 F= -.43233756E+03 E0= -.43233756E+03  d E =-.194154E-33
```

These are its levels at every point that was run.

```
 k-point     1 :       0.0000    0.0000    0.0000
  band No.  band energies     occupation
    215       1.0316      2.00000
    216       1.0316      2.00000
    217       6.5822      0.00000
    218       7.4591      0.00000
 k-point     2 :       0.5000    0.0000    0.0000
  band No.  band energies     occupation
    215       1.1194      2.00000
    216       1.1275      2.00000
    217       7.3376      0.00000
    218       7.5394      0.00000
 k-point     3 :       0.0000    0.0000    0.5000
  band No.  band energies     occupation
    215       1.0384      2.00000
    216       1.0478      2.00000
    217       7.0348      0.00000
    218       7.2411      0.00000
 k-point     4 :       0.5000    0.0000    0.5000
  band No.  band energies     occupation
    215       1.0717      2.00000
    216       1.1413      2.00000
    217       7.3523      0.00000
    218       7.5053      0.00000
 k-point     5 :       0.3333    0.0000    0.3333
  band No.  band energies     occupation
    215       1.0707      2.00000
    216       1.1267      2.00000
    217       7.2547      0.00000
    218       7.3951      0.00000
```

The valence top lies at (0.5, 0, 0.5) and the conduction bottom at Γ, so the gap is 6.5822 − 1.1413 = 5.441 eV. Among these points the least direct gap is 5.551 eV, at Γ. At the same settings the hybrid thus changes the gap by +1.304 eV. Those settings, with no rVV10, a lower cutoff and fewer points, take the gap from r²SCAN+rVV10's 4.114 to 4.137 eV, which no error bar here covers. Against the gap of the spectrum's own bands, HSE06's lies 5.4409 − 4.1136 = 1.3273 eV higher. Moving all their empty levels up by that puts their least direct gap at 4.200 + 1.327 = 5.53 eV.

For an error bar both were run again on a 2×2×1 mesh. First r²SCAN, then HSE06:

```
 k-point     2 :       0.5000    0.0000    0.0000
  band No.  band energies     occupation
    215       1.9682      2.00000
    216       1.9848      2.00000
    217       6.8845      0.00000
    218       7.0434      0.00000
 k-point     1 :       0.0000    0.0000    0.0000
  band No.  band energies     occupation
    215       1.9087      2.00000
    216       1.9088      2.00000
    217       6.1342      0.00000
    218       6.9971      0.00000
```

```
 k-point     3 :       0.3333    0.0000    0.3333
  band No.  band energies     occupation
    215       1.0717      2.00000
    216       1.1274      2.00000
    217       7.2547      0.00000
    218       7.3951      0.00000
 k-point     1 :       0.0000    0.0000    0.0000
  band No.  band energies     occupation
    215       1.0294      2.00000
    216       1.0294      2.00000
    217       6.5855      0.00000
    218       7.4604      0.00000
```

Here the gaps are 6.1342 − 1.9848 = 4.149 eV and 6.5855 − 1.1274 = 5.458 eV, so the hybrid's change is +1.309 eV. HSE06's gaps on the two meshes differ by |5.4409 − 5.4581| = 0.0172 eV.

Spin–orbit coupling was left out, since no p, d or f shell of arsenic or a heavier element makes up 5% of either band edge.

#### Which transitions are allowed

A transition's oscillator strength along an axis is f = ΔE |r|² / (ħ²/2m), with r the dipole between its two states, read from VASP's file WAVEDER. It is added up over degenerate levels, for one spin. ħ²/2m is 3.810 eV Å². Here and below, physical constants are CODATA's. V1 is the highest filled band and C1 the lowest empty one. Here a transition counts as allowed if f reaches 0.05 along some axis, as forbidden if it stays under 0.001, and as weak in between. These are the lowest at the points of the further run, among those from at most the 11 highest filled bands to at most the 7 lowest empty ones, with r²SCAN+rVV10's own energies.

At Γ:

| ΔE (eV) | From | To | r² along x, y, z (Å²) | f along x | f along y | f along z | Kind |
| --- | --- | --- | --- | --- | --- | --- | --- |
| 4.200 | V1+2 (O p 95%) | C1 (As s 33%, O p 30% and O s 24%) | 0.1219, 0.1219, 0.0000 | 0.1344 | 0.1344 | 0.0000 | allowed |
| 4.308 | V3+4 (O p 93%) | C1 (As s 33%, O p 30% and O s 24%) | 0.0000, 0.0000, 0.0000 | 0.0000 | 0.0000 | 0.0000 | forbidden |
| 4.335 | V5 (O p 93%) | C1 (As s 33%, O p 30% and O s 24%) | 0.0000, 0.0000, 0.2500 | 0.0000 | 0.0000 | 0.2845 | allowed |
| 4.369 | V6 (O p 92%) | C1 (As s 33%, O p 30% and O s 24%) | 0.0000, 0.0000, 0.0000 | 0.0000 | 0.0000 | 0.0000 | forbidden |
| 4.409 | V7+8 (O p 93%) | C1 (As s 33%, O p 30% and O s 24%) | 0.1198, 0.1198, 0.0000 | 0.1386 | 0.1386 | 0.0000 | allowed |
| 4.455 | V9+10 (O p 94%) | C1 (As s 33%, O p 30% and O s 24%) | 0.0000, 0.0000, 0.0000 | 0.0000 | 0.0000 | 0.0000 | forbidden |
| 4.582 | V11 (O p 93%) | C1 (As s 33%, O p 30% and O s 24%) | 0.0000, 0.0000, 0.3349 | 0.0000 | 0.0000 | 0.4028 | allowed |
| 5.078 | V1+2 (O p 95%) | C2+3 (O p 32%, Er d 32% and As s 26%) | 0.0010, 0.0010, 0.0933 | 0.0013 | 0.0013 | 0.1243 | allowed |
| 5.183 | V1+2 (O p 95%) | C4+5 (O p 32%, Er d 31% and As s 25%) | 0.0000, 0.0000, 0.0000 | 0.0000 | 0.0000 | 0.0000 | forbidden |
| 5.186 | V3+4 (O p 93%) | C2+3 (O p 32%, Er d 32% and As s 26%) | 0.0000, 0.0000, 0.0000 | 0.0000 | 0.0000 | 0.0000 | forbidden |
| 5.212 | V5 (O p 93%) | C2+3 (O p 32%, Er d 32% and As s 26%) | 0.0096, 0.0096, 0.0000 | 0.0131 | 0.0131 | 0.0000 | weak |
| 5.217 | V1+2 (O p 95%) | C6 (O p 44%, As s 32% and O s 13%) | 0.0000, 0.0000, 0.0000 | 0.0000 | 0.0000 | 0.0000 | forbidden |

At (0.333, 0, 0.333):

| ΔE (eV) | From | To | r² along x, y, z (Å²) | f along x | f along y | f along z | Kind |
| --- | --- | --- | --- | --- | --- | --- | --- |
| 4.785 | V1 (O p 95%) | C1 (O p 39%, As s 30%, Er d 12% and O s 11%) | 0.0052, 0.0156, 0.0000 | 0.0065 | 0.0196 | 0.0000 | weak |
| 4.835 | V2 (O p 95%) | C1 (O p 39%, As s 30%, Er d 12% and O s 11%) | 0.0086, 0.0028, 0.0074 | 0.0109 | 0.0036 | 0.0094 | weak |
| 4.846 | V3 (O p 94%) | C1 (O p 39%, As s 30%, Er d 12% and O s 11%) | 0.0006, 0.0002, 0.0235 | 0.0008 | 0.0003 | 0.0299 | weak |
| 4.930 | V1 (O p 95%) | C2 (O p 36%, As s 28% and Er d 23%) | 0.0048, 0.0144, 0.0000 | 0.0062 | 0.0186 | 0.0000 | weak |
| 4.932 | V4 (O p 94%) | C1 (O p 39%, As s 30%, Er d 12% and O s 11%) | 0.0039, 0.0116, 0.0000 | 0.0050 | 0.0150 | 0.0000 | weak |
| 4.980 | V2 (O p 95%) | C2 (O p 36%, As s 28% and Er d 23%) | 0.0001, 0.0000, 0.0106 | 0.0002 | 0.0001 | 0.0138 | weak |
| 4.991 | V3 (O p 94%) | C2 (O p 36%, As s 28% and Er d 23%) | 0.0034, 0.0011, 0.0017 | 0.0044 | 0.0015 | 0.0022 | weak |
| 5.011 | V5 (O p 95%) | C1 (O p 39%, As s 30%, Er d 12% and O s 11%) | 0.0089, 0.0267, 0.0000 | 0.0117 | 0.0351 | 0.0000 | weak |
| 5.067 | V6 (O p 95%) | C1 (O p 39%, As s 30%, Er d 12% and O s 11%) | 0.0007, 0.0002, 0.0454 | 0.0009 | 0.0003 | 0.0604 | allowed |
| 5.069 | V1 (O p 95%) | C3 (O p 35%, As s 27% and Er d 25%) | 0.0010, 0.0029, 0.0000 | 0.0013 | 0.0039 | 0.0000 | weak |
| 5.077 | V4 (O p 94%) | C2 (O p 36%, As s 28% and Er d 23%) | 0.0001, 0.0003, 0.0000 | 0.0001 | 0.0004 | 0.0000 | forbidden |
| 5.114 | V7 (O p 94%) | C1 (O p 39%, As s 30%, Er d 12% and O s 11%) | 0.0074, 0.0222, 0.0000 | 0.0099 | 0.0297 | 0.0000 | weak |

The lowest transition, at Γ, goes from O p 95% to As s 33%, O p 30% and O s 24%. It is allowed, with f = 0.134 along y.

#### The spectrum

These are rows of VASP's imaginary part, every 0.1 eV and then every 0.5, on the 4×4×3 mesh, from just under the gap, before any shift.

```
  frequency dependent IMAGINARY DIELECTRIC FUNCTION (independent particle, no local field effects) density-density
     E(ev)      X         Y         Z        XY        YZ        ZX
    4.000000    0.000000    0.000000    0.000000    0.000000    0.000000    0.000000
    4.100000    0.000000    0.000000    0.000000    0.000000    0.000000    0.000000
    4.200000    0.000000    0.000000    0.000000    0.000000    0.000000    0.000000
    4.300000    0.005881    0.005881    0.000959   -0.000000    0.000000    0.000000
    4.400000    0.025133    0.025133    0.015427   -0.000000    0.000000    0.000000
    4.500000    0.069722    0.069722    0.068445   -0.000000   -0.000000    0.000000
    4.600000    0.116373    0.116373    0.171448    0.000000   -0.000000    0.000000
    4.700000    0.170496    0.170496    0.270988    0.000000   -0.000000    0.000000
    4.800000    0.256936    0.256936    0.390811    0.000000    0.000000    0.000000
    4.900000    0.321053    0.321053    0.556511   -0.000000    0.000000    0.000000
    5.000000    0.575581    0.575581    1.028547   -0.000000   -0.000000    0.000000
    5.100000    0.797632    0.797632    1.259904    0.000000   -0.000000   -0.000000
    5.200000    1.128184    1.128184    1.171062   -0.000000   -0.000000    0.000000
    5.300000    1.390600    1.390600    1.012365   -0.000000    0.000000    0.000000
    5.400000    1.513873    1.513873    1.173558   -0.000000    0.000000    0.000000
    5.500000    1.642450    1.642450    1.479465   -0.000000   -0.000000    0.000000
    5.600000    1.966127    1.966127    1.304344    0.000000    0.000000    0.000000
    5.700000    1.915120    1.915120    1.953699   -0.000000    0.000000    0.000000
    5.800000    2.392610    2.392610    2.167363   -0.000000    0.000000    0.000000
    5.900000    2.053011    2.053011    2.624265   -0.000000    0.000000    0.000000
    6.000000    2.291189    2.291189    2.445112   -0.000000    0.000000   -0.000000
    6.100000    3.067158    3.067158    2.023317    0.000000   -0.000000    0.000000
    6.200000    2.780505    2.780505    1.933728   -0.000000   -0.000000    0.000000
    6.300000    2.547624    2.547624    1.876617   -0.000000   -0.000000    0.000000
    6.400000    2.642231    2.642231    2.332780   -0.000000   -0.000000   -0.000000
    6.500000    3.440017    3.440017    1.736046   -0.000000   -0.000000   -0.000000
    6.600000    1.770851    1.770851    0.997623   -0.000000    0.000000   -0.000000
    6.700000    1.692043    1.692043    0.790733   -0.000000    0.000000    0.000000
    6.800000    1.913915    1.913915    0.905520   -0.000000   -0.000000    0.000000
    6.900000    2.115940    2.115940    1.284926   -0.000000    0.000000    0.000000
    7.000000    1.876682    1.876682    1.322399   -0.000000    0.000000   -0.000000
    7.100000    2.057337    2.057337    1.407107   -0.000000    0.000000    0.000000
    7.200000    2.849701    2.849701    1.287584   -0.000000    0.000000    0.000000
    7.300000    2.601687    2.601687    2.076571   -0.000000    0.000000    0.000000
    7.400000    1.887013    1.887013    1.601673   -0.000000    0.000000    0.000000
    7.500000    1.620395    1.620395    1.549054   -0.000000    0.000000   -0.000000
    7.600000    1.857777    1.857777    2.709593   -0.000000    0.000000    0.000000
    7.700000    1.721090    1.721090    3.096017   -0.000000    0.000000    0.000000
    7.800000    1.908275    1.908275    3.027110   -0.000000   -0.000000   -0.000000
    7.900000    1.649345    1.649345    2.008867   -0.000000    0.000000    0.000000
    8.000000    1.695187    1.695187    1.880057   -0.000000    0.000000    0.000000
    8.100000    1.856359    1.856359    2.177499   -0.000000   -0.000000    0.000000
    8.200000    2.621009    2.621009    2.527894   -0.000000    0.000000    0.000000
    8.300000    2.408318    2.408318    2.526608   -0.000000   -0.000000   -0.000000
    8.400000    3.182571    3.182571    2.275933   -0.000000   -0.000000   -0.000000
    8.500000    3.026220    3.026220    2.928731   -0.000000    0.000000   -0.000000
    8.600000    2.231336    2.231336    2.007367   -0.000000    0.000000    0.000000
    8.700000    3.461931    3.461931    2.072178   -0.000000   -0.000000   -0.000000
    8.800000    3.720411    3.720411    1.941349    0.000000    0.000000    0.000000
    8.900000    3.478620    3.478620    1.924137   -0.000000    0.000000   -0.000000
    9.000000    3.736240    3.736240    2.132346   -0.000000    0.000000    0.000000
    9.100000    4.870296    4.870296    2.191082   -0.000000    0.000000   -0.000000
    9.200000    5.357356    5.357356    2.765468   -0.000000   -0.000000    0.000000
    9.300000    4.745340    4.745340    2.374494   -0.000000    0.000000   -0.000000
    9.400000    4.927292    4.927292    2.840962   -0.000000   -0.000000    0.000000
    9.500000    4.740382    4.740382    2.806981   -0.000000   -0.000000    0.000000
    9.600000    4.651542    4.651542    2.772510   -0.000000   -0.000000    0.000000
    9.700000    5.026333    5.026333    2.989579   -0.000000   -0.000000    0.000000
    9.800000    4.893450    4.893450    2.764151   -0.000000    0.000000    0.000000
    9.900000    5.045339    5.045339    2.392070   -0.000000   -0.000000    0.000000
   10.000000    5.733197    5.733197    2.710317   -0.000000   -0.000000    0.000000
   10.100000    5.661936    5.661936    2.946495   -0.000000    0.000000    0.000000
   10.200000    5.132002    5.132002    2.842945   -0.000000    0.000000    0.000000
   10.300000    4.977863    4.977863    3.148792   -0.000000    0.000000    0.000000
   10.400000    4.348915    4.348915    3.378573   -0.000000    0.000000   -0.000000
   10.500000    4.472161    4.472161    3.166837   -0.000000    0.000000    0.000000
   10.600000    4.855851    4.855851    3.811107   -0.000000    0.000000    0.000000
   10.700000    5.359769    5.359769    4.093559   -0.000000    0.000000    0.000000
   10.800000    6.726349    6.726349    4.657581   -0.000000    0.000000    0.000000
   10.900000    5.731563    5.731563    5.836333   -0.000000    0.000000    0.000000
   11.000000    6.056693    6.056693    5.938225    0.000000    0.000000    0.000000
   11.100000    5.854854    5.854854    5.255423   -0.000000    0.000000    0.000000
   11.200000    5.436508    5.436508    6.115965   -0.000000    0.000000   -0.000000
   11.300000    5.539312    5.539312    5.357271   -0.000000    0.000000    0.000000
   11.400000    5.307449    5.307449    5.273831   -0.000000    0.000000    0.000000
   11.500000    5.627818    5.627818    5.334765   -0.000000   -0.000000    0.000000
   11.600000    4.936188    4.936188    5.187873   -0.000000    0.000000    0.000000
   11.700000    4.666871    4.666871    4.026794   -0.000000   -0.000000    0.000000
   11.800000    4.769971    4.769971    4.557096   -0.000000    0.000000    0.000000
   11.900000    3.677065    3.677065    4.592952   -0.000000    0.000000   -0.000000
   12.000000    3.683683    3.683683    5.943310   -0.000000    0.000000   -0.000000
   12.100000    3.287643    3.287643    6.143602   -0.000000   -0.000000   -0.000000
   12.200000    3.578843    3.578843    8.745619   -0.000000    0.000000    0.000000
   12.300000    3.669965    3.669965    4.816641   -0.000000    0.000000    0.000000
   12.400000    3.024682    3.024682    4.260056   -0.000000    0.000000   -0.000000
   12.500000    3.240488    3.240488    4.604686   -0.000000    0.000000    0.000000
   12.600000    2.839926    2.839926    3.578640   -0.000000    0.000000    0.000000
   12.700000    3.048476    3.048476    6.513540   -0.000000   -0.000000    0.000000
   12.800000    2.923656    2.923656    5.091991   -0.000000    0.000000    0.000000
   12.900000    3.102682    3.102682    3.999705   -0.000000    0.000000   -0.000000
   13.000000    2.659453    2.659453    2.622373   -0.000000    0.000000    0.000000
   13.100000    3.170751    3.170751    3.192852   -0.000000    0.000000    0.000000
   13.200000    2.904491    2.904491    3.209974   -0.000000    0.000000    0.000000
   13.300000    2.750187    2.750187    3.239854   -0.000000    0.000000    0.000000
   13.400000    2.568257    2.568257    3.061250   -0.000000   -0.000000    0.000000
   13.500000    2.526807    2.526807    3.583707   -0.000000    0.000000    0.000000
   13.600000    2.895568    2.895568    3.900277   -0.000000    0.000000   -0.000000
   13.700000    2.470911    2.470911    2.605025   -0.000000    0.000000    0.000000
   13.800000    2.684109    2.684109    3.280141   -0.000000    0.000000   -0.000000
   13.900000    2.538146    2.538146    2.686796   -0.000000    0.000000    0.000000
   14.000000    2.442895    2.442895    2.582131   -0.000000   -0.000000    0.000000
   14.100000    2.494560    2.494560    2.874112   -0.000000    0.000000   -0.000000
   14.200000    2.325733    2.325733    2.521443   -0.000000    0.000000    0.000000
   14.500000    2.456532    2.456532    2.322815   -0.000000    0.000000    0.000000
   15.000000    2.029819    2.029819    1.635579   -0.000000    0.000000   -0.000000
   15.500000    2.127171    2.127171    1.889006   -0.000000    0.000000   -0.000000
   16.000000    2.136244    2.136244    2.229149   -0.000000    0.000000    0.000000
   16.500000    2.172475    2.172475    2.314455   -0.000000   -0.000000    0.000000
   17.000000    2.139963    2.139963    2.336681   -0.000000    0.000000    0.000000
   17.500000    1.910815    1.910815    1.993548   -0.000000    0.000000    0.000000
   18.000000    1.653966    1.653966    1.943475   -0.000000    0.000000    0.000000
   18.500000    1.585107    1.585107    1.639398   -0.000000    0.000000    0.000000
   19.000000    1.474974    1.474974    1.517591   -0.000000    0.000000   -0.000000
   19.500000    1.297034    1.297034    1.822582   -0.000000   -0.000000   -0.000000
   20.000000    1.331100    1.331100    1.429180   -0.000000    0.000000   -0.000000
   20.500000    1.330874    1.330874    1.561196   -0.000000    0.000000    0.000000
   21.000000    1.176220    1.176220    1.472957   -0.000000   -0.000000   -0.000000
   21.500000    1.197954    1.197954    1.152713   -0.000000    0.000000    0.000000
   22.000000    1.105528    1.105528    1.006339   -0.000000    0.000000    0.000000
   22.500000    1.032007    1.032007    0.902718   -0.000000   -0.000000    0.000000
   23.000000    0.940479    0.940479    0.864086   -0.000000   -0.000000    0.000000
   23.500000    0.814519    0.814519    0.559639   -0.000000    0.000000    0.000000
```

Every transition under 30 eV was moved up by the 1.327 eV that brings the gap to HSE06's, with its dipole kept, and ε₁ was found again. That takes the mean static permittivity from 3.64 to 3.34, with principal values from 3.21 to 3.40.

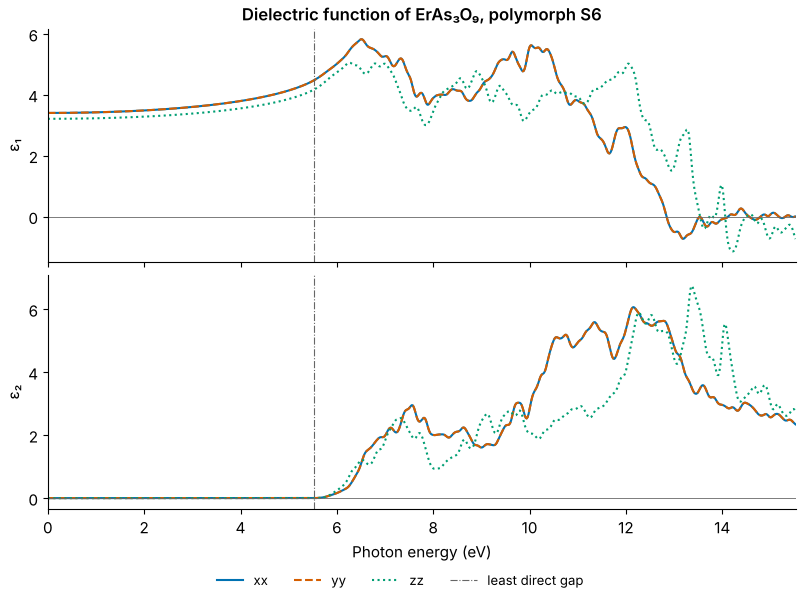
The real (top) and imaginary (bottom) diagonal parts of the dielectric tensor from independent transitions in r²SCAN+rVV10, moved up by 1.33 eV to HSE06's gap, smoothed by 0.05 eV.

The table gives the tensor that results, in the axes above, each value as a mean over 0.02 eV. The complex index is n + ik = √ε, the absorption coefficient is α = 4πk/λ, and the reflectance face on is |(√ε − 1)/(√ε + 1)|². In the table n, k and α are those of the mean of the tensor's diagonal, and R is the mean over its three principal polarisations.

| Energy (eV) | ε₁ xx | ε₁ yy | ε₁ zz | ε₂ xx | ε₂ yy | ε₂ zz | n | k | α (1/µm) | R (%) |
| --- | --- | --- | --- | --- | --- | --- | --- | --- | --- | --- |
| 0.0 | 3.40 | 3.40 | 3.21 | 0.00 | 0.00 | 0.00 | 1.827 | 0.000 | 0.00 | 8.6 |
| 0.5 | 3.41 | 3.41 | 3.21 | 0.00 | 0.00 | 0.00 | 1.829 | 0.000 | 0.00 | 8.6 |
| 1.0 | 3.42 | 3.42 | 3.23 | 0.00 | 0.00 | 0.00 | 1.832 | 0.000 | 0.00 | 8.6 |
| 1.5 | 3.45 | 3.45 | 3.25 | 0.00 | 0.00 | 0.00 | 1.839 | 0.000 | 0.00 | 8.7 |
| 2.0 | 3.48 | 3.48 | 3.28 | 0.00 | 0.00 | 0.00 | 1.849 | 0.000 | 0.00 | 8.9 |
| 2.5 | 3.53 | 3.53 | 3.33 | 0.00 | 0.00 | 0.00 | 1.861 | 0.000 | 0.00 | 9.1 |
| 3.0 | 3.60 | 3.60 | 3.38 | 0.00 | 0.00 | 0.00 | 1.878 | 0.000 | 0.00 | 9.3 |
| 3.5 | 3.68 | 3.68 | 3.46 | 0.00 | 0.00 | 0.00 | 1.900 | 0.000 | 0.00 | 9.6 |
| 4.0 | 3.79 | 3.79 | 3.55 | 0.00 | 0.00 | 0.00 | 1.927 | 0.000 | 0.00 | 10.0 |
| 4.5 | 3.94 | 3.94 | 3.68 | 0.00 | 0.00 | 0.00 | 1.963 | 0.000 | 0.00 | 10.6 |
| 4.6 | 3.97 | 3.97 | 3.71 | 0.00 | 0.00 | 0.00 | 1.971 | 0.000 | 0.00 | 10.7 |
| 4.7 | 4.01 | 4.01 | 3.74 | 0.00 | 0.00 | 0.00 | 1.980 | 0.000 | 0.00 | 10.8 |
| 4.8 | 4.05 | 4.05 | 3.78 | 0.00 | 0.00 | 0.00 | 1.990 | 0.000 | 0.00 | 11.0 |
| 4.9 | 4.09 | 4.09 | 3.82 | 0.00 | 0.00 | 0.00 | 2.001 | 0.000 | 0.00 | 11.1 |
| 5.0 | 4.14 | 4.14 | 3.86 | 0.00 | 0.00 | 0.00 | 2.012 | 0.000 | 0.00 | 11.3 |
| 5.1 | 4.19 | 4.19 | 3.91 | 0.00 | 0.00 | 0.00 | 2.024 | 0.000 | 0.00 | 11.5 |
| 5.2 | 4.25 | 4.25 | 3.96 | 0.00 | 0.00 | 0.00 | 2.037 | 0.000 | 0.00 | 11.7 |
| 5.3 | 4.31 | 4.31 | 4.01 | 0.00 | 0.00 | 0.00 | 2.051 | 0.000 | 0.00 | 11.9 |
| 5.4 | 4.37 | 4.37 | 4.07 | 0.00 | 0.00 | 0.00 | 2.067 | 0.000 | 0.00 | 12.1 |
| 5.5 | 4.45 | 4.45 | 4.15 | 0.00 | 0.00 | 0.00 | 2.086 | 0.000 | 0.00 | 12.4 |
| 5.6 | 4.54 | 4.54 | 4.24 | 0.00 | 0.00 | 0.00 | 2.108 | 0.001 | 0.03 | 12.7 |
| 5.7 | 4.65 | 4.65 | 4.35 | 0.02 | 0.02 | 0.01 | 2.134 | 0.004 | 0.20 | 13.1 |
| 5.8 | 4.78 | 4.78 | 4.49 | 0.05 | 0.05 | 0.05 | 2.163 | 0.012 | 0.70 | 13.5 |
| 5.9 | 4.89 | 4.89 | 4.63 | 0.10 | 0.10 | 0.14 | 2.191 | 0.026 | 1.57 | 13.9 |
| 6.0 | 5.01 | 5.01 | 4.73 | 0.16 | 0.16 | 0.24 | 2.218 | 0.042 | 2.56 | 14.3 |
| 6.1 | 5.16 | 5.16 | 4.85 | 0.23 | 0.23 | 0.36 | 2.249 | 0.061 | 3.78 | 14.8 |
| 6.2 | 5.31 | 5.31 | 5.00 | 0.30 | 0.30 | 0.49 | 2.283 | 0.080 | 5.05 | 15.3 |
| 6.3 | 5.57 | 5.57 | 5.08 | 0.47 | 0.47 | 0.84 | 2.329 | 0.127 | 8.13 | 16.1 |
| 6.4 | 5.73 | 5.73 | 5.10 | 0.82 | 0.82 | 0.91 | 2.357 | 0.180 | 11.69 | 16.6 |
| 6.5 | 5.88 | 5.88 | 4.89 | 1.04 | 1.04 | 1.33 | 2.368 | 0.240 | 15.80 | 16.9 |
| 6.6 | 5.60 | 5.60 | 4.63 | 1.52 | 1.52 | 1.11 | 2.316 | 0.299 | 19.98 | 16.4 |
| 6.7 | 5.56 | 5.56 | 4.84 | 1.62 | 1.62 | 0.95 | 2.326 | 0.301 | 20.44 | 16.6 |
| 6.8 | 5.42 | 5.42 | 5.11 | 1.92 | 1.92 | 1.38 | 2.335 | 0.372 | 25.67 | 17.1 |
| 6.9 | 5.28 | 5.28 | 4.72 | 2.04 | 2.04 | 1.40 | 2.291 | 0.398 | 27.84 | 16.6 |
| 7.0 | 5.31 | 5.31 | 5.13 | 1.90 | 1.90 | 1.80 | 2.326 | 0.401 | 28.46 | 17.1 |
| 7.1 | 5.15 | 5.15 | 4.73 | 2.28 | 2.28 | 2.15 | 2.291 | 0.488 | 35.14 | 17.2 |
| 7.2 | 4.87 | 4.87 | 4.61 | 2.03 | 2.03 | 2.57 | 2.242 | 0.493 | 35.99 | 16.7 |
| 7.3 | 5.19 | 5.19 | 4.17 | 2.14 | 2.14 | 2.47 | 2.258 | 0.498 | 36.88 | 16.9 |
| 7.4 | 5.11 | 5.11 | 3.52 | 2.78 | 2.78 | 2.33 | 2.221 | 0.593 | 44.47 | 17.1 |
| 7.5 | 4.72 | 4.72 | 3.44 | 2.76 | 2.76 | 1.93 | 2.151 | 0.578 | 43.92 | 16.0 |
| 7.6 | 3.89 | 3.89 | 3.50 | 3.25 | 3.25 | 1.68 | 2.050 | 0.665 | 51.26 | 15.9 |
| 7.7 | 4.04 | 4.04 | 3.62 | 2.24 | 2.24 | 2.27 | 2.051 | 0.550 | 42.88 | 14.6 |
| 7.8 | 4.23 | 4.23 | 2.97 | 2.59 | 2.59 | 1.85 | 2.035 | 0.576 | 45.55 | 14.6 |
| 7.9 | 3.47 | 3.47 | 2.97 | 1.98 | 1.98 | 1.20 | 1.876 | 0.459 | 36.77 | 11.5 |
| 8.0 | 3.82 | 3.82 | 3.47 | 2.11 | 2.11 | 0.90 | 1.973 | 0.433 | 35.11 | 12.7 |
| 8.1 | 3.99 | 3.99 | 3.78 | 2.02 | 2.02 | 0.98 | 2.022 | 0.414 | 34.00 | 13.2 |
| 8.2 | 4.05 | 4.05 | 4.19 | 2.04 | 2.04 | 1.03 | 2.065 | 0.413 | 34.29 | 13.8 |
| 8.3 | 3.97 | 3.97 | 4.24 | 1.83 | 1.83 | 1.18 | 2.053 | 0.393 | 33.06 | 13.4 |
| 8.4 | 4.19 | 4.19 | 4.29 | 2.02 | 2.02 | 1.28 | 2.098 | 0.423 | 35.99 | 14.2 |
| 8.5 | 4.15 | 4.15 | 4.33 | 2.01 | 2.01 | 1.28 | 2.094 | 0.421 | 36.29 | 14.2 |
| 8.6 | 4.30 | 4.30 | 4.63 | 2.34 | 2.34 | 1.91 | 2.161 | 0.509 | 44.34 | 15.7 |
| 8.7 | 3.73 | 3.73 | 4.04 | 2.10 | 2.10 | 1.72 | 2.018 | 0.489 | 43.13 | 13.7 |
| 8.8 | 3.70 | 3.70 | 4.41 | 1.84 | 1.84 | 1.62 | 2.030 | 0.435 | 38.82 | 13.4 |
| 8.9 | 4.18 | 4.18 | 5.04 | 1.79 | 1.79 | 1.92 | 2.156 | 0.425 | 38.37 | 14.9 |
| 9.0 | 4.28 | 4.28 | 4.73 | 1.47 | 1.47 | 2.28 | 2.144 | 0.406 | 37.04 | 14.7 |
| 9.1 | 4.48 | 4.48 | 4.40 | 1.83 | 1.83 | 2.64 | 2.166 | 0.485 | 44.69 | 15.6 |
| 9.2 | 4.56 | 4.56 | 3.52 | 1.72 | 1.72 | 2.17 | 2.101 | 0.444 | 41.42 | 14.5 |
| 9.3 | 4.87 | 4.87 | 3.93 | 1.54 | 1.54 | 1.80 | 2.168 | 0.375 | 35.39 | 14.8 |
| 9.4 | 5.08 | 5.08 | 4.31 | 2.07 | 2.07 | 2.60 | 2.252 | 0.498 | 47.49 | 16.9 |
| 9.5 | 5.21 | 5.21 | 3.96 | 2.33 | 2.33 | 2.49 | 2.252 | 0.529 | 50.95 | 17.1 |
| 9.6 | 5.38 | 5.38 | 3.56 | 2.11 | 2.11 | 2.91 | 2.248 | 0.528 | 51.41 | 17.3 |
| 9.7 | 5.30 | 5.30 | 3.49 | 3.36 | 3.36 | 2.71 | 2.275 | 0.691 | 67.93 | 18.7 |
| 9.8 | 5.08 | 5.08 | 3.58 | 3.24 | 3.24 | 3.33 | 2.259 | 0.724 | 71.91 | 19.0 |
| 9.9 | 4.59 | 4.59 | 3.05 | 2.41 | 2.41 | 2.26 | 2.096 | 0.563 | 56.52 | 15.4 |
| 10.0 | 5.89 | 5.89 | 3.38 | 2.72 | 2.72 | 1.89 | 2.309 | 0.529 | 53.57 | 17.5 |
| 10.1 | 5.49 | 5.49 | 3.44 | 3.25 | 3.25 | 1.91 | 2.276 | 0.615 | 63.00 | 17.8 |
| 10.2 | 5.89 | 5.89 | 3.87 | 3.34 | 3.34 | 1.67 | 2.359 | 0.590 | 61.01 | 18.6 |
| 10.3 | 5.38 | 5.38 | 4.02 | 3.74 | 3.74 | 2.24 | 2.326 | 0.696 | 72.63 | 19.2 |
| 10.4 | 5.51 | 5.51 | 4.04 | 4.60 | 4.60 | 2.18 | 2.379 | 0.797 | 83.97 | 20.8 |
| 10.5 | 5.20 | 5.20 | 4.24 | 5.04 | 5.04 | 2.58 | 2.380 | 0.887 | 94.37 | 21.8 |
| 10.6 | 4.35 | 4.35 | 4.08 | 5.02 | 5.02 | 2.44 | 2.260 | 0.920 | 98.82 | 21.2 |
| 10.7 | 4.19 | 4.19 | 4.13 | 4.94 | 4.94 | 2.58 | 2.243 | 0.926 | 100.47 | 21.1 |
| 10.8 | 3.41 | 3.41 | 4.08 | 5.22 | 5.22 | 2.58 | 2.156 | 1.006 | 110.17 | 21.6 |
| 10.9 | 3.73 | 3.73 | 3.87 | 4.67 | 4.67 | 2.82 | 2.158 | 0.938 | 103.67 | 20.5 |
| 11.0 | 3.87 | 3.87 | 3.98 | 5.04 | 5.04 | 2.81 | 2.203 | 0.976 | 108.79 | 21.4 |
| 11.1 | 3.65 | 3.65 | 3.66 | 5.00 | 5.00 | 2.95 | 2.157 | 1.000 | 112.54 | 21.3 |
| 11.2 | 3.29 | 3.29 | 3.63 | 5.31 | 5.31 | 2.64 | 2.119 | 1.043 | 118.45 | 21.6 |
| 11.3 | 3.31 | 3.31 | 4.17 | 5.39 | 5.39 | 2.53 | 2.158 | 1.027 | 117.65 | 22.0 |
| 11.4 | 2.59 | 2.59 | 4.14 | 5.37 | 5.37 | 2.85 | 2.074 | 1.092 | 126.20 | 22.6 |
| 11.5 | 2.44 | 2.44 | 4.28 | 5.29 | 5.29 | 2.98 | 2.062 | 1.095 | 127.68 | 22.7 |
| 11.6 | 2.09 | 2.09 | 4.61 | 5.37 | 5.37 | 3.14 | 2.050 | 1.128 | 132.62 | 23.6 |
| 11.7 | 1.95 | 1.95 | 4.51 | 4.41 | 4.41 | 3.25 | 1.963 | 1.025 | 121.56 | 21.3 |
| 11.8 | 2.90 | 2.90 | 4.56 | 4.46 | 4.46 | 3.23 | 2.095 | 0.966 | 115.55 | 20.8 |
| 11.9 | 2.77 | 2.77 | 4.59 | 5.00 | 5.00 | 4.06 | 2.139 | 1.095 | 132.07 | 23.1 |
| 12.0 | 3.07 | 3.07 | 5.01 | 5.42 | 5.42 | 3.85 | 2.221 | 1.102 | 134.08 | 23.9 |
| 12.1 | 2.72 | 2.72 | 4.76 | 6.08 | 6.08 | 4.94 | 2.240 | 1.273 | 156.10 | 26.5 |
| 12.2 | 1.71 | 1.71 | 4.74 | 6.06 | 6.06 | 5.54 | 2.145 | 1.372 | 169.70 | 28.0 |
| 12.3 | 1.40 | 1.40 | 3.41 | 6.04 | 6.04 | 5.80 | 2.047 | 1.457 | 181.60 | 28.6 |
| 12.4 | 1.45 | 1.45 | 2.98 | 5.63 | 5.63 | 5.48 | 1.985 | 1.406 | 176.65 | 27.3 |
| 12.5 | 1.01 | 1.01 | 3.04 | 5.45 | 5.45 | 5.92 | 1.941 | 1.444 | 182.88 | 28.2 |
| 12.6 | 1.09 | 1.09 | 2.08 | 5.59 | 5.59 | 5.76 | 1.903 | 1.484 | 189.47 | 28.5 |
| 12.7 | 0.55 | 0.55 | 2.34 | 5.67 | 5.67 | 5.23 | 1.842 | 1.500 | 193.05 | 29.0 |
| 12.8 | 0.31 | 0.31 | 2.04 | 5.79 | 5.79 | 5.25 | 1.812 | 1.547 | 200.76 | 30.0 |
| 12.9 | -0.37 | -0.37 | 1.49 | 5.23 | 5.23 | 4.80 | 1.634 | 1.555 | 203.37 | 30.6 |
| 13.0 | -0.58 | -0.58 | 1.47 | 4.82 | 4.82 | 4.25 | 1.539 | 1.504 | 198.17 | 29.8 |
| 13.1 | -0.34 | -0.34 | 2.41 | 4.68 | 4.68 | 4.13 | 1.598 | 1.406 | 186.63 | 28.1 |
| 13.2 | -0.82 | -0.82 | 2.53 | 4.10 | 4.10 | 5.52 | 1.562 | 1.463 | 195.75 | 30.9 |
| 13.3 | -0.52 | -0.52 | 3.90 | 3.85 | 3.85 | 5.32 | 1.642 | 1.322 | 178.17 | 28.7 |
| 13.4 | -0.43 | -0.43 | 0.98 | 3.31 | 3.31 | 6.42 | 1.481 | 1.468 | 199.44 | 29.7 |
| 13.5 | 0.03 | 0.03 | 0.50 | 3.27 | 3.27 | 5.57 | 1.453 | 1.388 | 189.90 | 26.8 |
| 13.6 | -0.18 | -0.18 | -0.64 | 3.67 | 3.67 | 5.42 | 1.402 | 1.516 | 208.96 | 30.2 |
| 13.7 | -0.47 | -0.47 | -0.18 | 3.27 | 3.27 | 4.26 | 1.274 | 1.413 | 196.17 | 29.1 |
| 13.8 | -0.09 | -0.09 | 0.03 | 3.29 | 3.29 | 4.56 | 1.353 | 1.372 | 191.88 | 27.0 |
| 13.9 | -0.27 | -0.27 | 0.10 | 2.93 | 2.93 | 3.58 | 1.224 | 1.284 | 180.84 | 25.9 |
| 14.0 | -0.14 | -0.14 | 2.07 | 2.92 | 2.92 | 4.76 | 1.446 | 1.222 | 173.37 | 24.5 |
| 14.1 | -0.14 | -0.14 | -0.97 | 2.88 | 2.88 | 4.99 | 1.264 | 1.418 | 202.69 | 28.5 |
| 14.2 | 0.17 | 0.17 | -1.22 | 2.97 | 2.97 | 4.15 | 1.242 | 1.355 | 194.97 | 27.2 |
| 14.3 | 0.03 | 0.03 | -1.22 | 2.70 | 2.70 | 3.27 | 1.125 | 1.285 | 186.31 | 26.9 |
| 14.4 | 0.37 | 0.37 | -0.13 | 3.00 | 3.00 | 3.13 | 1.276 | 1.193 | 174.19 | 22.8 |
| 14.5 | -0.01 | -0.01 | 0.01 | 3.05 | 3.05 | 3.27 | 1.248 | 1.251 | 183.80 | 24.6 |
| 14.6 | -0.14 | -0.14 | 0.02 | 2.94 | 2.94 | 3.24 | 1.216 | 1.251 | 185.10 | 24.9 |
| 14.7 | -0.21 | -0.21 | -0.64 | 2.74 | 2.74 | 3.51 | 1.154 | 1.299 | 193.56 | 26.9 |
| 14.8 | 0.01 | 0.01 | 0.06 | 2.66 | 2.66 | 3.10 | 1.190 | 1.180 | 176.98 | 23.1 |
| 14.9 | 0.20 | 0.20 | -0.48 | 2.82 | 2.82 | 3.64 | 1.239 | 1.249 | 188.56 | 24.4 |
| 15.0 | 0.12 | 0.12 | -0.92 | 2.39 | 2.39 | 2.93 | 1.085 | 1.184 | 180.06 | 24.4 |
| 15.1 | 0.10 | 0.10 | -0.04 | 2.65 | 2.65 | 2.83 | 1.176 | 1.154 | 176.64 | 22.5 |
| 15.2 | -0.04 | -0.04 | -0.64 | 2.58 | 2.58 | 2.72 | 1.096 | 1.200 | 184.88 | 24.9 |
| 15.3 | -0.06 | -0.06 | -0.44 | 2.38 | 2.38 | 2.61 | 1.068 | 1.150 | 178.41 | 23.7 |
| 15.4 | 0.04 | 0.04 | -0.12 | 2.61 | 2.61 | 2.64 | 1.142 | 1.148 | 179.13 | 22.7 |
| 15.5 | -0.04 | -0.04 | -0.77 | 2.34 | 2.34 | 2.99 | 1.070 | 1.195 | 187.71 | 24.9 |
| 16.0 | -0.08 | -0.08 | -0.27 | 2.33 | 2.33 | 2.05 | 1.024 | 1.091 | 176.90 | 22.6 |
| 16.5 | -0.12 | -0.12 | 0.23 | 1.90 | 1.90 | 1.86 | 0.969 | 0.972 | 162.51 | 19.7 |
| 17.0 | 0.22 | 0.22 | 0.34 | 1.97 | 1.97 | 1.99 | 1.061 | 0.931 | 160.48 | 17.0 |
| 17.5 | 0.27 | 0.27 | 0.49 | 1.70 | 1.70 | 1.89 | 1.034 | 0.852 | 151.14 | 15.0 |
| 18.0 | 0.39 | 0.39 | 0.59 | 2.13 | 2.13 | 2.17 | 1.152 | 0.931 | 169.92 | 16.2 |
| 18.5 | -0.16 | -0.16 | 0.17 | 2.09 | 2.09 | 1.92 | 0.995 | 1.020 | 191.32 | 20.8 |
| 19.0 | -0.19 | -0.19 | -0.10 | 1.77 | 1.77 | 1.94 | 0.915 | 0.998 | 192.24 | 21.6 |
| 19.5 | -0.22 | -0.22 | -0.13 | 1.56 | 1.56 | 1.64 | 0.839 | 0.945 | 186.75 | 21.5 |
| 20.0 | -0.02 | -0.02 | -0.08 | 1.52 | 1.52 | 1.88 | 0.894 | 0.917 | 185.84 | 19.2 |
| 20.5 | -0.08 | -0.08 | 0.04 | 1.35 | 1.35 | 1.56 | 0.831 | 0.855 | 177.66 | 18.7 |
| 21.0 | 0.10 | 0.10 | -0.16 | 1.36 | 1.36 | 1.57 | 0.849 | 0.843 | 179.33 | 17.7 |
| 21.5 | -0.12 | -0.12 | -0.11 | 1.34 | 1.34 | 1.62 | 0.813 | 0.883 | 192.50 | 20.1 |
| 22.0 | -0.10 | -0.10 | -0.15 | 1.29 | 1.29 | 1.34 | 0.772 | 0.846 | 188.54 | 19.9 |
| 22.5 | 0.02 | 0.02 | -0.32 | 1.34 | 1.34 | 1.40 | 0.797 | 0.853 | 194.60 | 19.5 |
| 23.0 | -0.05 | -0.05 | -0.50 | 1.11 | 1.11 | 1.03 | 0.670 | 0.807 | 188.05 | 22.5 |
| 23.5 | -0.13 | -0.13 | -0.30 | 1.12 | 1.12 | 0.96 | 0.668 | 0.796 | 189.62 | 22.0 |
| 24.0 | -0.21 | -0.21 | -0.36 | 1.01 | 1.01 | 0.83 | 0.601 | 0.789 | 191.85 | 24.9 |
| 24.5 | -0.19 | -0.19 | -0.37 | 0.88 | 0.88 | 0.76 | 0.561 | 0.750 | 186.22 | 25.5 |
| 25.0 | -0.23 | -0.23 | -0.14 | 0.78 | 0.78 | 0.63 | 0.527 | 0.693 | 175.59 | 25.0 |

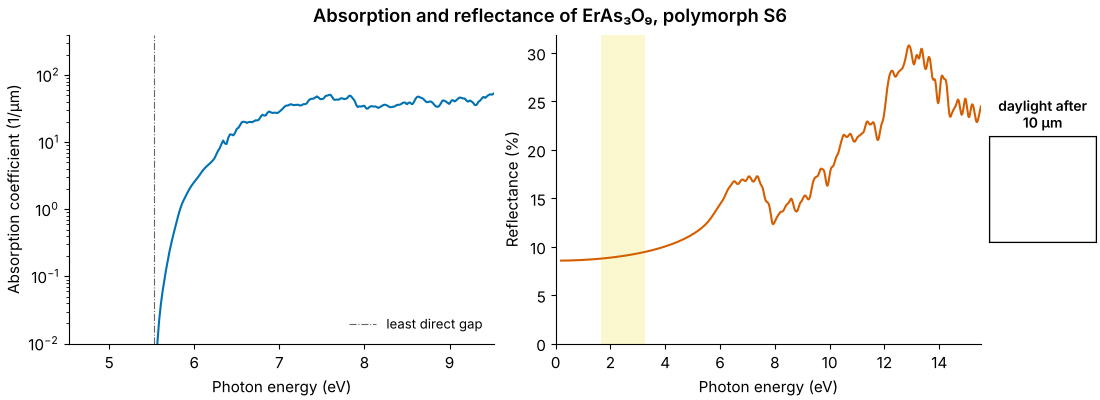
The absorption coefficient of the mean permittivity (left), and the reflectance face on as a mean over polarisations, smoothed by 0.05 eV (middle), moved up by 1.33 eV to HSE06's gap. Yellow marks the visible range. The square is the colour of daylight after 10 µm of the crystal, with no loss to reflection.

Daylight that has passed 10 µm of the crystal has the CIELAB coordinates L* 100, a* 0, b* 0, which is colourless. With no shift it has L* 100, a* 0, b* 0, which is colourless. Daylight and the eye are the CIE's standards, D65 and the observer of 1931.

These are the most prominent peaks of the mean ε₂ between bands below 16 eV, after smoothing by 0.1 eV. The shares are those of the transitions within 0.25 eV of each, by the shells on which they start and end.

| Energy (eV) | ε₂ | Largest shares |
| --- | --- | --- |
| 7.48 | 2.58 | O p → O p 36%, O p → As s 26% and O p → Er d 12% |
| 12.24 | 5.78 | O p → As p 23%, O p → O p 19% and O p → Er d 16% |

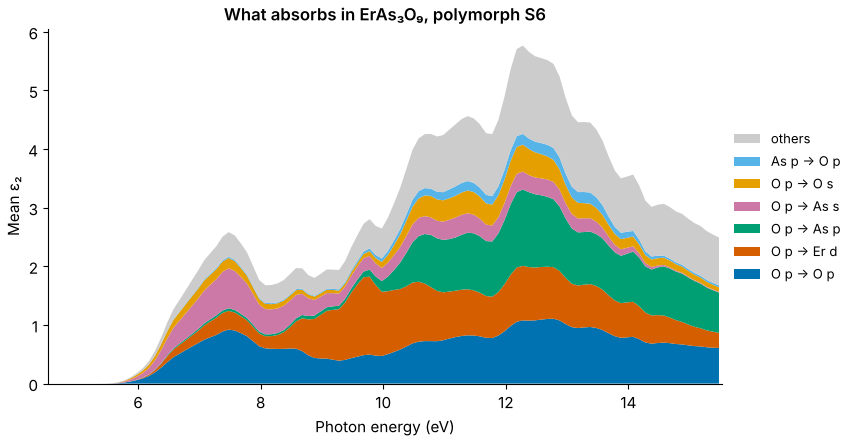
The mean ε₂, moved up by 1.33 eV to HSE06's gap, smoothed by 0.1 eV and split by the shells on which its transitions start and end. The shares are those at the coarser mesh's points, by the states' weights in the atoms' spheres.

#### Energy loss and films

A fast electron loses energy in proportion to −Im(1/ε), which peaks at a plasmon, where ε₁ passes through zero. A peak at which ε₁ stays far from zero comes from transitions between bands, and the main plasmon can lie above the range shown. Local fields, which are left out, move such peaks, and transitions above 30 eV count here only by their static part. The curve is highest near the end of its range, and isn't reliable there, since local fields can damp such a rise strongly and the calculated bands are running out.

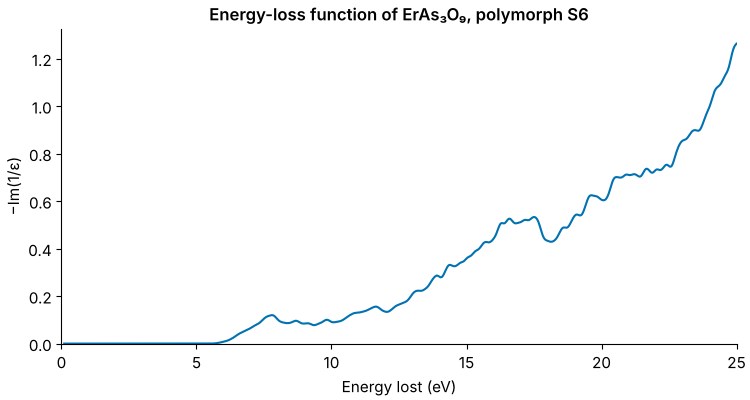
The loss function of the mean permittivity, as fast electrons would see it at small angles, moved up by 1.33 eV to HSE06's gap, smoothed by 0.1 eV.

A free-standing film of thickness d passes the share |(1 − r²) e^(iδ) / (1 − r² e^(2iδ))|² of the light, with r = (√ε − 1)/(√ε + 1) and δ = 2π √ε d/λ. The table gives it in %, for the mean permittivity.

| Wavelength (nm) | 50 nm | 200 nm | 1000 nm |
| --- | --- | --- | --- |
| 193 | 36.6 | 5.3 | 0.0 |
| 248 | 84.8 | 78.3 | 80.8 |
| 355 | 68.2 | 92.1 | 76.4 |
| 405 | 69.0 | 92.1 | 78.2 |
| 486 | 72.3 | 69.7 | 75.2 |
| 589 | 77.0 | 81.7 | 79.3 |
| 656 | 79.7 | 94.1 | 73.5 |
| 1064 | 90.1 | 77.8 | 71.2 |
| 1550 | 94.9 | 71.0 | 74.7 |
| 2500 | 97.9 | 79.4 | 71.2 |

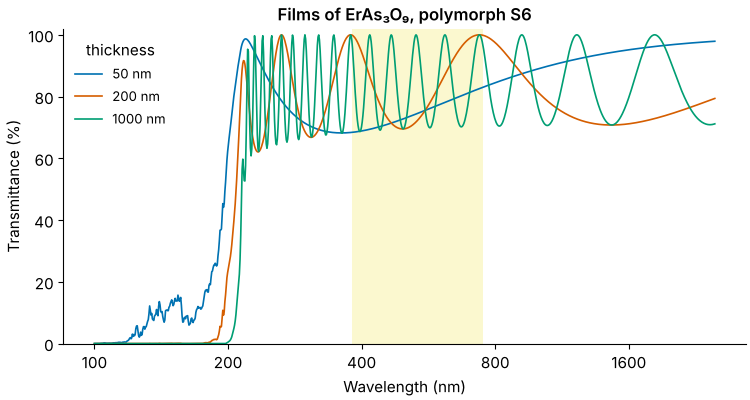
The transmittance of free-standing films of fine grains, with their interference fringes, moved up by 1.33 eV to HSE06's gap. Yellow marks the visible range.

#### Refractive index

Under the gap the principal indices are the roots of the tensor's eigenvalues, and the birefringence is the greatest less the least. The lattice's part, which lowers the index in the infrared, is left out.

| Wavelength (nm) | Least | Middle | Greatest | Mean | Birefringence |
| --- | --- | --- | --- | --- | --- |
| 248 | 1.965 | 2.035 | 2.035 | 2.011 | 0.070 |
| 355 | 1.859 | 1.919 | 1.919 | 1.899 | 0.060 |
| 405 | 1.841 | 1.900 | 1.900 | 1.880 | 0.059 |
| 486 | 1.825 | 1.882 | 1.882 | 1.863 | 0.057 |
| 589 | 1.814 | 1.869 | 1.869 | 1.851 | 0.056 |
| 656 | 1.809 | 1.864 | 1.864 | 1.846 | 0.055 |
| 1064 | 1.798 | 1.852 | 1.852 | 1.834 | 0.054 |
| 1550 | 1.795 | 1.848 | 1.848 | 1.830 | 0.053 |
| 2500 | 1.793 | 1.846 | 1.846 | 1.828 | 0.053 |
| 5000 | 1.792 | 1.845 | 1.845 | 1.827 | 0.053 |

The Abbe number is (n₅₈₉ − 1)/(n₄₈₆ − n₆₅₆) = 0.8508/0.01675 = 51. Infrared phonons and excitons, which are missing, would both lower it.

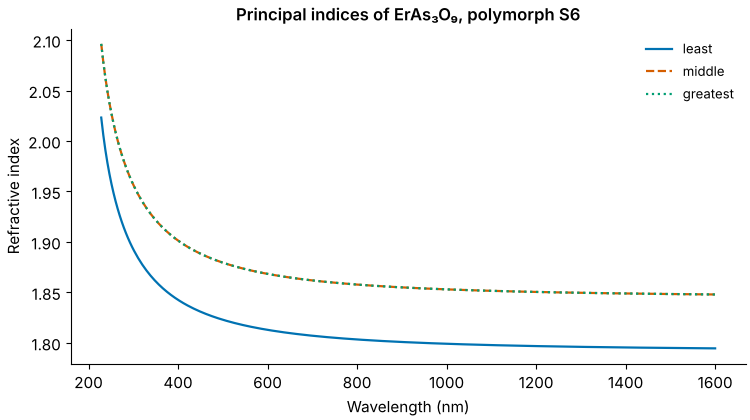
The three principal refractive indices where the crystal doesn't absorb by direct transitions, moved up by 1.33 eV to HSE06's gap. The lattice's part is left out.

Up to 4.15 eV the mean permittivity fits Sellmeier's form n² = 1.9465 + 1.3925 λ²/(λ² − 0.02036), with λ in µm, and misses by 1.9e-04 as a root mean square. From it come the group index, n − λ dn/dλ, and the dispersion of the group velocity, λ³/(2πc²) d²n/dλ². The lattice's part, which turns the dispersion negative in the infrared, is left out.

| Wavelength (nm) | Index | Group index | Dispersion (fs²/mm) |
| --- | --- | --- | --- |
| 355 | 1.899 | 2.068 | 390 |
| 405 | 1.881 | 2.000 | 301 |
| 486 | 1.863 | 1.940 | 222 |
| 589 | 1.851 | 1.901 | 168 |
| 656 | 1.846 | 1.885 | 145 |
| 1064 | 1.834 | 1.848 | 82 |
| 1550 | 1.831 | 1.837 | 55 |
| 2500 | 1.829 | 1.831 | 33 |

#### Excitons

The gap is indirect, so this is the exciton between the two band edges, and not the one that light makes directly. The band structure's run gave the edges' curvatures along x, y and z, as inverse masses in units of the free electron's: 0.215, 0.262, 0.058 for holes and 2.394, 2.394, 1.701 for electrons. Their means are 0.178 and 2.163, so the reduced mass is μ = 1/(0.178 + 2.163) = 0.427. With the electronic permittivity ε = 3.34, the hydrogen model binds an exciton by 13.606 eV × μ/ε² = 521 meV, at a radius of 0.529 Å × ε/μ = 4.1 Å. That radius is under 8 Å, the least at which the model is trusted here, so the number only says that the exciton is tightly bound.

#### Error bars

Each value was found again from the coarser mesh's spectrum, and with the gap raised by its own error bar. Its error bar is the root of the sum of the two changes' squares. That covers the sampling of the Brillouin zone alone. The last column has each value with r²SCAN+rVV10's own gap, and so shows how much it hangs on the functional. Neither covers excitons, local fields or the lattice's motion.

|  | Finer mesh | Coarser mesh | Gap raised by its error bar | ± | With no shift |
| --- | --- | --- | --- | --- | --- |
| Mean electronic permittivity after the shift | 3.339 | 3.325 | 3.335 | 0.014 | 3.636 |
| Least principal permittivity | 3.210 | 3.194 | 3.207 | 0.016 | 3.484 |
| Greatest principal permittivity | 3.403 | 3.390 | 3.400 | 0.013 | 3.712 |
| Mean index at 589 nm | 1.8508 | 1.8469 | 1.8497 | 0.0041 | 1.9439 |
| Birefringence at 589 nm without local fields | 0.0556 | 0.0564 | 0.0555 | 0.0008 | 0.0638 |
| Abbe number | 50.8 | 50.8 | 51.0 | 0.2 | 34.4 |
| Energy at which absorption first reaches 1 per µm (eV) | 5.833 | 5.907 | 5.850 | 0.076 | 4.541 |
| Absorption 0.5 eV above the least direct gap (1/µm) | 2.82 | 2.08 | 2.83 | 0.74 | 2.17 |
| Absorption 1 eV above the least direct gap (1/µm) | 17.03 | 19.22 | 16.93 | 2.19 | 12.95 |
| Reflectance at 589 nm (%) | 8.91 | 8.85 | 8.89 | 0.06 | 10.28 |

The error bar of HSE06's gaps is the 0.0172 eV between its two meshes, and covers the mesh alone.

#### Limits

The least gap is 0.09 eV under the least direct one, and absorption between the two, which needs a phonon, is left out.

The shift rests on HSE06. Another hybrid can give another gap, which the error bars don't cover.

The exciton's radius is too small for the hydrogen model, so its binding is only a rough size.

Local fields differ between the axes, so they can change the birefringence by far more than its error bar here. A self-consistent response to a field includes them, and this spectrum doesn't.



Further known sources of error: the limited number of empty bands.

## Carrier masses of ErAs3O9 (S6)

The bands are VASP's, in r²SCAN, with a Hubbard U where the polymorph has one.

The values are those of state S6, which stands for the polymorph.

### The bands

The cell, in Å, is the one relaxed in r²SCAN+rVV10, with 52 atoms. Tensors below are in its Cartesian frame, directions in square brackets are the nearest short multiples of its vectors, within 8°, and k-points are fractions of its reciprocal vectors.

```
    8.3574     0.0000     0.0000
   -4.1787     7.2377     0.0000
    0.0000     0.0000     9.7148
```

The density was found in r²SCAN without spin–orbit coupling, in VASP, with plane waves to 500 eV on a 4×4×3 mesh. rVV10, which serves the forces, is left out.

VASP printed these iterations, with the energy, its change and the residuals:

```
       N       E                     dE             d eps       ncg     rms          rms(c)
DAV:   1    -0.624241644814E+03   -0.62424E+03   -0.10620E+01  7920   0.164E+01    0.397E+00
DAV:   2    -0.624175862719E+03    0.65782E-01   -0.93332E-01  8265   0.427E+00    0.221E+00
DAV:   3    -0.624171825678E+03    0.40370E-02   -0.20435E-01  8700   0.164E+00    0.101E+00
DAV:   4    -0.624168490134E+03    0.33355E-02   -0.44768E-02  8400   0.115E+00    0.316E-01
DAV:   5    -0.624167516820E+03    0.97331E-03   -0.57612E-03  7950   0.419E-01    0.424E-02
DAV:   6    -0.624167575699E+03   -0.58879E-04   -0.50915E-04  5715   0.108E-01    0.313E-02
DAV:   7    -0.624167575945E+03   -0.24529E-06   -0.69347E-05  4050   0.699E-02
   1 F= -.62416758E+03 E0= -.62416758E+03  d E =-.837697E-16
```

Transport needs the bands' slopes within a few kT of each edge, which a uniform mesh smooths over where a valley is narrow. So the levels were found on a 6×6×4 mesh, and its spacing was then halved, up to three times, wherever a band bends sharply near an edge. That gave 43 distinct k-points, 24 of them on the uniform mesh. 30 valence and 6 conduction bands come within 1.2 eV of the edges, and BoltzTraP2 fitted each by a Fourier series that reaches 80 Å in real space. The density, the levels and the fit took 1526 s on 60 CPUs (Intel Xeon).

These are the levels in eV that VASP returned at those k-points, beginning with the nearest to either edge. V1 is the highest valence level and C1 the lowest conduction level.

| k | V3 | V2 | V1 | C1 | C2 | C3 |
| --- | --- | --- | --- | --- | --- | --- |
| (0, 0.5, 0.5) | 1.9142 | 1.9371 | 1.9968 | 6.8731 | 7.0455 | 7.0999 |
| (0, 0, 0) | 1.8014 | 1.9089 | 1.9090 | 6.1340 | 6.9968 | 6.9968 |
| (0, 0.5, 0.25) | 1.9101 | 1.9495 | 1.9921 | 6.8861 | 7.0300 | 7.0780 |
| (0, 0.5, 0) | 1.9091 | 1.9683 | 1.9850 | 6.8841 | 7.0432 | 7.0667 |
| (0, 0.333, 0.5) | 1.9171 | 1.9414 | 1.9837 | 6.8385 | 6.9750 | 7.0064 |
| (0, 0.333, −0.25) | 1.9109 | 1.9423 | 1.9810 | 6.7519 | 6.9053 | 7.0591 |
| (0.167, 0.333, 0) | 1.9090 | 1.9672 | 1.9779 | 6.9244 | 6.9779 | 7.0738 |
| (0, 0.333, 0.25) | 1.8903 | 1.9513 | 1.9768 | 6.7858 | 6.9463 | 7.0681 |
| (0.167, 0.333, −0.25) | 1.9178 | 1.9525 | 1.9746 | 6.8999 | 7.0025 | 7.0937 |
| (0.167, 0.333, 0.25) | 1.9084 | 1.9560 | 1.9745 | 6.9574 | 6.9910 | 7.0771 |
| (0.167, 0.333, 0.5) | 1.9212 | 1.9448 | 1.9730 | 6.9150 | 7.0360 | 7.1133 |
| (0, 0.333, 0) | 1.8893 | 1.9573 | 1.9723 | 6.7034 | 6.9270 | 7.0797 |
| (0.333, 0.333, 0) | 1.9192 | 1.9716 | 1.9716 | 7.0049 | 7.0050 | 7.1465 |
| (0.167, 0.167, 0.5) | 1.9327 | 1.9367 | 1.9647 | 6.8290 | 6.9084 | 6.9567 |
| (0.167, 0.167, 0) | 1.8839 | 1.9476 | 1.9644 | 6.5928 | 6.9770 | 7.0432 |
| (0.167, 0.167, 0.25) | 1.9010 | 1.9462 | 1.9637 | 6.6814 | 6.9247 | 7.0525 |
| (0, 0.25, −0.125) | 1.8822 | 1.9400 | 1.9602 | 6.5230 | 6.9113 | 7.0607 |
| (0.333, 0.333, 0.25) | 1.9209 | 1.9584 | 1.9584 | 7.0201 | 7.0201 | 7.1382 |
| (0, 0, 0.125) | 1.8163 | 1.9085 | 1.9087 | 6.1750 | 6.9697 | 6.9697 |
| (0, 0.25, 0) | 1.8718 | 1.9426 | 1.9554 | 6.4955 | 6.9518 | 7.0777 |
| (0, 0.25, 0.125) | 1.8713 | 1.9434 | 1.9548 | 6.5229 | 6.9769 | 7.0740 |
| (0.083, 0.167, −0.125) | 1.8760 | 1.9351 | 1.9513 | 6.4559 | 6.9326 | 7.0561 |
| (0, 0.083, 0) | 1.8222 | 1.9132 | 1.9161 | 6.1806 | 6.9924 | 7.0170 |
| (0.333, 0.333, 0.5) | 1.9228 | 1.9501 | 1.9501 | 7.0361 | 7.0361 | 7.1205 |
| (0.083, 0.167, 0) | 1.8674 | 1.9357 | 1.9485 | 6.4255 | 6.9738 | 7.0581 |
| (0.083, 0.167, 0.125) | 1.8706 | 1.9369 | 1.9483 | 6.4556 | 6.9718 | 7.0385 |
| (0, 0.167, 0.5) | 1.9198 | 1.9331 | 1.9446 | 6.6788 | 6.8093 | 6.8734 |
| (0, 0.167, −0.25) | 1.8904 | 1.9242 | 1.9429 | 6.4400 | 6.8819 | 7.0332 |
| (0, 0.167, −0.125) | 1.8631 | 1.9239 | 1.9392 | 6.3447 | 6.9300 | 7.0622 |
| (0, 0.167, 0.25) | 1.8790 | 1.9320 | 1.9361 | 6.4399 | 6.9406 | 6.9591 |
| (0, 0.167, 0) | 1.8502 | 1.9258 | 1.9344 | 6.3098 | 6.9771 | 7.0729 |
| (0, 0.167, 0.125) | 1.8549 | 1.9289 | 1.9324 | 6.3439 | 6.9857 | 7.0161 |
| (0.083, 0.083, 0.125) | 1.8548 | 1.9216 | 1.9308 | 6.3044 | 6.9547 | 7.0290 |
| (0.083, 0.083, 0) | 1.8449 | 1.9218 | 1.9288 | 6.2684 | 6.9875 | 7.0426 |
| (0, 0.083, −0.375) | 1.9077 | 1.9162 | 1.9227 | 6.4797 | 6.8511 | 6.8761 |
| (0, 0.083, −0.25) | 1.8747 | 1.9126 | 1.9212 | 6.3284 | 6.8930 | 6.9507 |
| (0, 0.083, 0.375) | 1.9042 | 1.9199 | 1.9211 | 6.4800 | 6.8582 | 6.8744 |
| (0, 0.083, −0.125) | 1.8380 | 1.9113 | 1.9191 | 6.2199 | 6.9519 | 7.0053 |
| (0, 0.083, 0.25) | 1.8716 | 1.9155 | 1.9186 | 6.3282 | 6.9147 | 6.9267 |
| (0, 0, 0.5) | 1.9127 | 1.9128 | 1.9170 | 6.5655 | 6.7404 | 6.8433 |
| (0, 0.083, 0.125) | 1.8342 | 1.9137 | 1.9162 | 6.2197 | 6.9756 | 6.9812 |
| (0, 0, 0.375) | 1.9036 | 1.9116 | 1.9117 | 6.4455 | 6.8549 | 6.8612 |
| (0, 0, 0.25) | 1.8665 | 1.9092 | 1.9093 | 6.2879 | 6.9099 | 6.9099 |

BoltzTraP2 returned 1.9968 eV for the valence band's top and 6.1340 eV for the conduction band's bottom. Their difference is a gap of 4.137 eV, against 4.126 eV in the run that relaxed the cell, which had rVV10 and other settings. The gap is left as it is, with no hybrid's correction.

A series can swing between its points, so 40 further k-points beside the edges were calculated and kept out of the fit:

| k | V1 calculated | V1 fitted | C1 calculated | C1 fitted |
| --- | --- | --- | --- | --- |
| (0.007, 0.012, −0.007) | 1.9091 | 1.9093 | 6.1361 | 6.1360 |
| (−0.019, 0.009, 0.039) | 1.9093 | 1.9092 | 6.1400 | 6.1398 |
| (0.047, −0.032, 0.024) | 1.9106 | 1.9108 | 6.1474 | 6.1473 |
| (−0.038, −0.059, 0.102) | 1.9182 | 1.9179 | 6.2082 | 6.2080 |
| (0.007, 0.012, 0.243) | 1.9101 | 1.9098 | 6.2814 | 6.2818 |
| (−0.019, 0.009, 0.289) | 1.9108 | 1.9101 | 6.3359 | 6.3339 |
| (0.047, −0.032, 0.274) | 1.9131 | 1.9124 | 6.3262 | 6.3250 |
| (−0.038, −0.059, 0.352) | 1.9223 | 1.9218 | 6.4517 | 6.4505 |
| (0.007, 0.178, −0.007) | 1.9386 | 1.9386 | 6.3412 | 6.3410 |
| (−0.019, 0.175, 0.039) | 1.9333 | 1.9333 | 6.3132 | 6.3132 |
| (0.047, 0.135, 0.024) | 1.9331 | 1.9331 | 6.3052 | 6.3052 |
| (−0.038, 0.108, 0.102) | 1.9188 | 1.9186 | 6.2200 | 6.2198 |
| (0.007, 0.178, 0.243) | 1.9402 | 1.9397 | 6.4603 | 6.4608 |
| (−0.019, 0.175, 0.289) | 1.9381 | 1.9374 | 6.4799 | 6.4823 |
| (0.047, 0.135, 0.274) | 1.9372 | 1.9368 | 6.4591 | 6.4607 |
| (−0.038, 0.108, 0.352) | 1.9239 | 1.9232 | 6.4610 | 6.4608 |
| (0.007, 0.178, −0.257) | 1.9473 | 1.9471 | 6.4737 | 6.4744 |
| (−0.019, 0.175, −0.211) | 1.9418 | 1.9419 | 6.4048 | 6.4041 |
| (0.047, 0.135, −0.226) | 1.9405 | 1.9406 | 6.4125 | 6.4121 |
| (−0.038, 0.108, −0.148) | 1.9213 | 1.9213 | 6.2477 | 6.2478 |
| (0.007, 0.345, 0.493) | 1.9860 | 1.9861 | 6.8477 | 6.8470 |
| (−0.019, 0.342, −0.461) | 1.9836 | 1.9834 | 6.8237 | 6.8303 |
| (0.047, 0.301, −0.476) | 1.9810 | 1.9808 | 6.8295 | 6.8338 |
| (−0.038, 0.274, −0.398) | 1.9680 | 1.9666 | 6.7237 | 6.7353 |
| (0.007, 0.345, −0.257) | 1.9834 | 1.9834 | 6.7773 | 6.7750 |
| (−0.019, 0.342, −0.211) | 1.9794 | 1.9796 | 6.7391 | 6.7370 |
| (0.047, 0.301, −0.226) | 1.9779 | 1.9781 | 6.7357 | 6.7329 |
| (−0.038, 0.274, −0.148) | 1.9624 | 1.9624 | 6.5511 | 6.5513 |
| (0.007, −0.488, −0.007) | 1.9848 | 1.9849 | 6.8845 | 6.8834 |
| (−0.019, −0.491, 0.039) | 1.9851 | 1.9853 | 6.8852 | 6.8869 |
| (0.047, 0.468, 0.024) | 1.9842 | 1.9846 | 6.8891 | 6.8950 |
| (−0.038, 0.441, 0.102) | 1.9826 | 1.9835 | 6.8953 | 6.8719 |
| (0.007, −0.488, 0.243) | 1.9919 | 1.9919 | 6.8799 | 6.8804 |
| (−0.019, −0.491, 0.289) | 1.9932 | 1.9927 | 6.8851 | 6.8834 |
| (0.047, 0.468, 0.274) | 1.9911 | 1.9907 | 6.8926 | 6.8949 |
| (−0.038, 0.441, 0.352) | 1.9905 | 1.9899 | 6.9023 | 6.8871 |
| (0.007, −0.488, 0.493) | 1.9967 | 1.9966 | 6.8726 | 6.8727 |
| (−0.019, −0.491, −0.461) | 1.9964 | 1.9961 | 6.8743 | 6.8735 |
| (0.047, 0.468, −0.476) | 1.9948 | 1.9943 | 6.8770 | 6.8774 |
| (−0.038, 0.441, −0.398) | 1.9925 | 1.9918 | 6.8539 | 6.8528 |

Over all the bands, weighted by how near each level is to its edge, the root mean square miss is 1.2 meV. The series doesn't overshoot the calculated edges.

### Valleys and band edges

A valley is a minimum of a band's distance from the gap. Minima with a barrier of under 15 meV between them count as one valley, which is placed at a point of symmetry if it holds one, and its depth is that of its lowest point. These lie within 0.3 eV of their edge. Copies are those that symmetry makes, less any that are joined in that way, and more copies or bands hold more carriers at the same energy.

| Carriers | k | Depth (eV) | Copies | Bands |
| --- | --- | --- | --- | --- |
| holes | (0.5, 0, 0.5) | 0.000 | 3 | 1 |
| holes | (0.333, 0.333, 0) | 0.025 | 1 | 1 |
| holes | (0.333, 0.333, 0.5) | 0.064 | 1 | 1 |
| holes | (0, 0.5, 0) | 0.116 | 3 | 1 |
| holes | (0, 0, 0.167) | 0.193 | 2 | 1 |
| holes | (0.5, 0, 0.5) | 0.225 | 3 | 1 |
| holes | (0, 0, 0) | 0.257 | 1 | 1 |
| holes | (0, 0, 0) | 0.286 | 1 | 2 |
| electrons | (0, 0, 0) | 0.000 | 1 | 1 |

The highest valence band is 0.09 eV wide among the calculated points, and the lowest conduction band 0.90 eV.

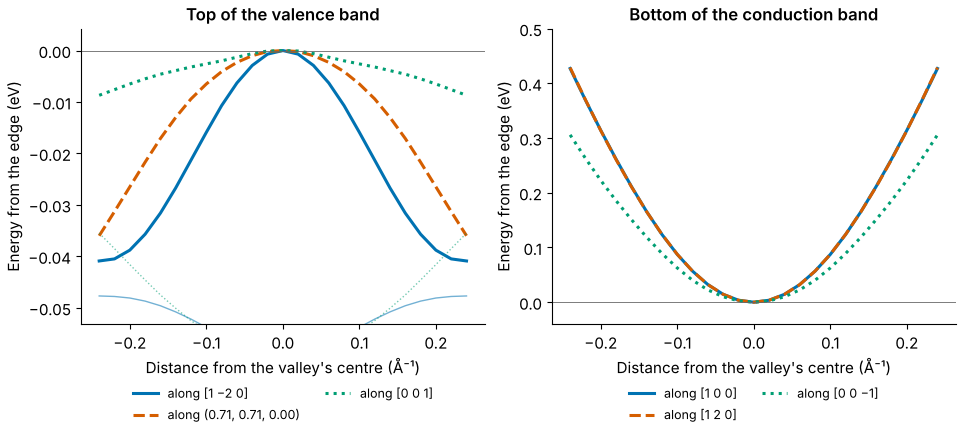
The interpolated bands of ErAs3O9 (S6) near each edge, in r²SCAN, along the three principal axes of that side's conductivity. Thick lines are the band at the edge, and thin ones any of the next three that come into view. The two panels have their own scales.

The band at the holes' edge, in eV from that edge, through k = (0.5, 0, 0.5):

| Distance (Å⁻¹) | Along [1 −2 0] | Along (0.71, 0.71, 0.00) | Along [0 0 1] |
| --- | --- | --- | --- |
| −0.24 | −0.0409 | −0.0360 | −0.0087 |
| −0.22 | −0.0405 | −0.0313 | −0.0076 |
| −0.20 | −0.0388 | −0.0265 | −0.0065 |
| −0.18 | −0.0357 | −0.0217 | −0.0055 |
| −0.16 | −0.0316 | −0.0171 | −0.0046 |
| −0.14 | −0.0267 | −0.0130 | −0.0039 |
| −0.12 | −0.0213 | −0.0094 | −0.0032 |
| −0.10 | −0.0159 | −0.0065 | −0.0026 |
| −0.08 | −0.0107 | −0.0041 | −0.0020 |
| −0.06 | −0.0063 | −0.0023 | −0.0013 |
| −0.04 | −0.0029 | −0.0010 | −0.0006 |
| −0.02 | −0.0007 | −0.0002 | −0.0001 |
| 0.00 | 0.0000 | 0.0000 | 0.0000 |
| 0.02 | −0.0007 | −0.0002 | −0.0001 |
| 0.04 | −0.0029 | −0.0010 | −0.0006 |
| 0.06 | −0.0063 | −0.0023 | −0.0013 |
| 0.08 | −0.0107 | −0.0041 | −0.0020 |
| 0.10 | −0.0159 | −0.0065 | −0.0026 |
| 0.12 | −0.0213 | −0.0094 | −0.0032 |
| 0.14 | −0.0267 | −0.0130 | −0.0039 |
| 0.16 | −0.0316 | −0.0171 | −0.0046 |
| 0.18 | −0.0357 | −0.0217 | −0.0055 |
| 0.20 | −0.0388 | −0.0265 | −0.0065 |
| 0.22 | −0.0405 | −0.0313 | −0.0076 |
| 0.24 | −0.0409 | −0.0360 | −0.0087 |

Its rise is its mean move away from the gap at ±0.04 Å⁻¹, and a parabola has m/mₑ = 3.81 eV Å² × k² over that rise. These masses are the fitted series' at this one point, and the next section's average over all the warm carriers. A rise that is smaller than the fit's miss of 1.2 meV gives only a rough one.

| Along | Rise (meV) | Mass (mₑ) |
| --- | --- | --- |
| [1 −2 0] | 2.90 | 2.1 |
| (0.71, 0.71, 0.00) | 1.00 | 6.1 |
| [0 0 1] | 0.60 | 10 |

The band at the electrons' edge, in eV from that edge, through k = (0, 0, 0):

| Distance (Å⁻¹) | Along [1 0 0] | Along [1 2 0] | Along [0 0 −1] |
| --- | --- | --- | --- |
| −0.24 | 0.4272 | 0.4287 | 0.3059 |
| −0.22 | 0.3694 | 0.3700 | 0.2630 |
| −0.20 | 0.3142 | 0.3138 | 0.2227 |
| −0.18 | 0.2616 | 0.2607 | 0.1856 |
| −0.16 | 0.2118 | 0.2112 | 0.1511 |
| −0.14 | 0.1655 | 0.1654 | 0.1188 |
| −0.12 | 0.1238 | 0.1240 | 0.0891 |
| −0.10 | 0.0874 | 0.0875 | 0.0626 |
| −0.08 | 0.0567 | 0.0568 | 0.0401 |
| −0.06 | 0.0322 | 0.0322 | 0.0225 |
| −0.04 | 0.0144 | 0.0144 | 0.0099 |
| −0.02 | 0.0036 | 0.0036 | 0.0025 |
| 0.00 | 0.0000 | 0.0000 | 0.0000 |
| 0.02 | 0.0036 | 0.0036 | 0.0025 |
| 0.04 | 0.0144 | 0.0144 | 0.0099 |
| 0.06 | 0.0322 | 0.0322 | 0.0225 |
| 0.08 | 0.0567 | 0.0568 | 0.0401 |
| 0.10 | 0.0874 | 0.0875 | 0.0626 |
| 0.12 | 0.1238 | 0.1240 | 0.0891 |
| 0.14 | 0.1655 | 0.1654 | 0.1188 |
| 0.16 | 0.2118 | 0.2112 | 0.1511 |
| 0.18 | 0.2616 | 0.2607 | 0.1856 |
| 0.20 | 0.3142 | 0.3138 | 0.2227 |
| 0.22 | 0.3694 | 0.3700 | 0.2630 |
| 0.24 | 0.4272 | 0.4287 | 0.3059 |

Its rises and masses are found in the same way.

| Along | Rise (meV) | Mass (mₑ) |
| --- | --- | --- |
| [1 0 0] | 14.40 | 0.42 |
| [1 2 0] | 14.40 | 0.42 |
| [0 0 −1] | 9.90 | 0.62 |

### Effective masses

The mass that counts for conduction averages over every valley and band that the carriers occupy. With one time τ between collisions, σ = ne²τ/m, so the calculated σ/τ and n give the tensor 1/m without any knowledge of τ.

For holes at 300 K, BoltzTraP2 returned these densities and conductivities, with σ/τ in 10¹⁶ S/(m s):

| Fermi level into the band (eV) | Holes per cm³ | xx | xy | xz | yy | yz | zz |
| --- | --- | --- | --- | --- | --- | --- | --- |
| −0.310 | 1.20×10¹⁶ | 0.0019 | 0.0000 | 0.0000 | 0.0019 | 0.0000 | 0.0005 |
| −0.290 | 2.61×10¹⁶ | 0.0041 | 0.0000 | 0.0000 | 0.0041 | 0.0000 | 0.0011 |
| −0.270 | 5.66×10¹⁶ | 0.0089 | 0.0000 | 0.0000 | 0.0089 | 0.0000 | 0.0025 |
| −0.250 | 1.23×10¹⁷ | 0.0194 | 0.0000 | 0.0000 | 0.0194 | 0.0000 | 0.0054 |
| −0.230 | 2.66×10¹⁷ | 0.0420 | 0.0000 | 0.0000 | 0.0420 | 0.0000 | 0.0117 |
| −0.210 | 5.76×10¹⁷ | 0.0910 | 0.0000 | 0.0000 | 0.0910 | 0.0000 | 0.0254 |
| −0.190 | 1.25×10¹⁸ | 0.1972 | 0.0000 | 0.0000 | 0.1972 | 0.0000 | 0.0550 |
| −0.170 | 2.71×10¹⁸ | 0.4273 | 0.0000 | 0.0000 | 0.4273 | 0.0000 | 0.1192 |
| −0.150 | 5.86×10¹⁸ | 0.9251 | 0.0000 | 0.0000 | 0.9251 | 0.0000 | 0.2581 |
| −0.130 | 1.27×10¹⁹ | 2.0004 | 0.0000 | 0.0000 | 2.0004 | 0.0000 | 0.5587 |
| −0.110 | 2.74×10¹⁹ | 4.3129 | 0.0000 | 0.0000 | 4.3129 | 0.0000 | 1.2074 |
| −0.090 | 5.91×10¹⁹ | 9.2416 | 0.0000 | 0.0000 | 9.2416 | 0.0000 | 2.5996 |

Between those rows, the 1.0×10¹⁷ holes per cm³ of a net doping of 10¹⁷ have this σ/τ, in the same unit:

```
    0.015787     0.000000     0.000000
    0.000000     0.015787     0.000000
    0.000000     0.000000     0.004401
```

Dividing by ne²/mₑ = 0.2818, also in that unit, gives 1/m in 1/mₑ:

```
    0.05602     0.00000     0.00000
    0.00000     0.05602     0.00000
    0.00000     0.00000     0.01562
```

Its principal masses are 18 along [−1 2 0], 18 along (0.71, 0.71, 0.00) and over 30 along [0 0 1]. The conductivity mass of grains side by side is their harmonic mean, 23.5 mₑ. The Fermi level lies 0.255 eV from the edge, inside the gap, where one parabolic band of free electrons would hold 1.29×10¹⁵ per cm³. The density-of-states mass is therefore (1.00×10¹⁷/1.29×10¹⁵)^(2/3) = 18.2 mₑ.

With four different tenths of the k-points left out of the fit, though never the two at the edges, the conductivity mass is 23.51, 23.63, 23.36 and 23.77. Its largest change, 0.27 mₑ, is taken as the error from the sampling.

For electrons at 300 K, BoltzTraP2 returned these densities and conductivities, with σ/τ in 10¹⁶ S/(m s):

| Fermi level into the band (eV) | Electrons per cm³ | xx | xy | xz | yy | yz | zz |
| --- | --- | --- | --- | --- | --- | --- | --- |
| −0.170 | 1.19×10¹⁶ | 0.0754 | 0.0000 | 0.0000 | 0.0754 | 0.0000 | 0.0531 |
| −0.150 | 2.58×10¹⁶ | 0.1635 | 0.0000 | 0.0000 | 0.1635 | 0.0000 | 0.1150 |
| −0.130 | 5.58×10¹⁶ | 0.3539 | 0.0000 | 0.0000 | 0.3539 | 0.0000 | 0.2489 |
| −0.110 | 1.21×10¹⁷ | 0.7651 | 0.0000 | 0.0000 | 0.7651 | 0.0000 | 0.5381 |
| −0.090 | 2.60×10¹⁷ | 1.6488 | 0.0000 | 0.0000 | 1.6488 | 0.0000 | 1.1597 |
| −0.070 | 5.57×10¹⁷ | 3.5299 | 0.0000 | 0.0000 | 3.5299 | 0.0000 | 2.4828 |
| −0.050 | 1.18×10¹⁸ | 7.4559 | 0.0000 | 0.0000 | 7.4559 | 0.0000 | 5.2446 |
| −0.030 | 2.42×10¹⁸ | 15.3444 | 0.0000 | 0.0000 | 15.3444 | 0.0000 | 10.7943 |
| −0.010 | 4.78×10¹⁸ | 30.1821 | 0.0000 | 0.0000 | 30.1821 | 0.0000 | 21.2327 |
| +0.010 | 8.83×10¹⁸ | 55.5040 | 0.0000 | 0.0000 | 55.5040 | 0.0000 | 39.0363 |
| +0.030 | 1.51×10¹⁹ | 93.9885 | 0.0000 | 0.0000 | 93.9885 | 0.0000 | 66.0442 |
| +0.050 | 2.37×10¹⁹ | 146.3580 | 0.0000 | 0.0000 | 146.3580 | 0.0000 | 102.6590 |
| +0.070 | 3.47×10¹⁹ | 211.6780 | 0.0000 | 0.0000 | 211.6780 | 0.0000 | 148.0420 |
| +0.090 | 4.79×10¹⁹ | 288.3880 | 0.0000 | 0.0000 | 288.3880 | 0.0000 | 200.8230 |
| +0.110 | 6.33×10¹⁹ | 375.0200 | 0.0000 | 0.0000 | 375.0200 | 0.0000 | 259.6780 |
| +0.130 | 8.07×10¹⁹ | 470.4260 | 0.0000 | 0.0000 | 470.4260 | 0.0000 | 323.6490 |

Between those rows, the 1.0×10¹⁷ electrons per cm³ of a net doping of 10¹⁷ have this σ/τ, in the same unit:

```
    0.6345     0.0000     0.0000
    0.0000     0.6345     0.0000
    0.0000     0.0000     0.4463
```

Dividing by ne²/mₑ = 0.2818, also in that unit, gives 1/m in 1/mₑ:

```
    2.252     0.000     0.000
    0.000     2.252     0.000
    0.000     0.000     1.584
```

Its principal masses are 0.44 along [1 0 0], 0.44 along [1 2 0] and 0.63 along [0 0 1]. The conductivity mass of grains side by side is their harmonic mean, 0.493 mₑ. The Fermi level lies 0.115 eV from the edge, inside the gap, where one parabolic band of free electrons would hold 2.94×10¹⁷ per cm³. The density-of-states mass is therefore (1.00×10¹⁷/2.94×10¹⁷)^(2/3) = 0.487 mₑ.

With four different tenths of the k-points left out of the fit, though never the two at the edges, the conductivity mass is 0.4924, 0.4938, 0.4932 and 0.4927. Its largest change, 9.3×10⁻⁴ mₑ, is taken as the error from the sampling. BoltzTraP2's four fits and sums, for both carriers, took 16 s on 4 CPUs (AMD EPYC).

Hotter carriers reach further from the edge, where a band is no longer a parabola and other valleys begin:

| Carriers | T (K) | Lightest | Middle | Heaviest | Conductivity mass | Density-of-states mass |
| --- | --- | --- | --- | --- | --- | --- |
| holes | 300 | 17.8 | 17.8 | over 30 | 23.5 | 18.2 |
| holes | 600 | over 30 | over 30 | over 30 | over 30 | 15.0 |
| holes | 900 | over 30 | over 30 | over 30 | over 30 | 12.8 |
| electrons | 300 | 0.444 | 0.444 | 0.631 | 0.493 | 0.487 |
| electrons | 600 | 0.473 | 0.473 | 0.682 | 0.526 | 0.502 |
| electrons | 900 | 0.508 | 0.508 | 0.752 | 0.570 | 0.522 |

### The undoped crystal

A band holds carriers as N = 2(m kT/2πħ²)^(3/2) levels at its edge would, with m the density-of-states mass above. Heat then excites nᵢ = √(N_c N_v) exp(−E_g/2kT) of each kind. The gap is 4.137 eV, as these bands have it, with no hybrid's correction, which may make nᵢ too high, and is kept at its value for atoms at rest.

| T (K) | N_c (per cm³) | N_v (per cm³) | E_g/2kT | nᵢ (per cm³) | Fermi level above the valence top (eV) |
| --- | --- | --- | --- | --- | --- |
| 300 | 8.54×10¹⁸ | 1.94×10²¹ | 80.02 | 2.28×10⁻¹⁵ | 2.139 |
| 600 | 2.53×10¹⁹ | 4.12×10²¹ | 40.01 | 1360 | 2.200 |
| 900 | 4.91×10¹⁹ | 5.98×10²¹ | 26.67 | 1.41×10⁹ | 2.255 |

### The Hall effect

With one kind of carrier alone, a Hall measurement gives n/r in place of the carriers' density n. With one time between collisions, the factor r is 1 for a single parabolic band, and departs from it where bands are warped or where light and heavy carriers conduct together. The sums were taken on a mesh of 75×75×49. For each carrier, S is the sum of v²(−∂f/∂E) along an axis, in 1/mₑ, and A is that of the slopes times the band's curvature in the plane of two axes, in 1/mₑ². For a field along axis 3, r₃ = A₁₂/(S₁S₂), and likewise for the others. None is given where the carriers would have to move along an axis with a mass over 3, since they would hop. A time that changes with energy would raise r. The fit and these sums took 20 s on 16 CPUs (Intel Xeon).

For electrons, axes 1, 2 and 3 lie along (−0.99, −0.16, 0.00), (−0.16, 0.99, 0.00) and [0 0 1].

| T (K) | Per cm³ | S₁ | S₂ | S₃ | A₂₃ | A₁₃ | A₁₂ | r₁ | r₂ | r₃ |
| --- | --- | --- | --- | --- | --- | --- | --- | --- | --- | --- |
| 300 | 10¹⁷ | 2.253 | 2.253 | 1.583 | 3.572 | 3.572 | 5.085 | 1.00 | 1.00 | 1.00 |
| 300 | 10¹⁹ | 2.227 | 2.227 | 1.566 | 3.494 | 3.494 | 4.969 | 1.00 | 1.00 | 1.00 |
| 300 | 10²⁰ | 2.035 | 2.035 | 1.391 | 2.839 | 2.839 | 4.151 | 1.00 | 1.00 | 1.00 |
| 600 | 10¹⁷ | 2.116 | 2.116 | 1.467 | 3.129 | 3.129 | 4.507 | 1.01 | 1.01 | 1.01 |
| 600 | 10¹⁹ | 2.098 | 2.098 | 1.452 | 3.071 | 3.071 | 4.432 | 1.01 | 1.01 | 1.01 |
| 600 | 10²⁰ | 1.959 | 1.959 | 1.326 | 2.624 | 2.624 | 3.865 | 1.01 | 1.01 | 1.01 |
| 900 | 10¹⁷ | 1.968 | 1.968 | 1.330 | 2.693 | 2.693 | 3.956 | 1.03 | 1.03 | 1.02 |
| 900 | 10¹⁹ | 1.954 | 1.954 | 1.317 | 2.650 | 2.650 | 3.901 | 1.03 | 1.03 | 1.02 |
| 900 | 10²⁰ | 1.838 | 1.838 | 1.208 | 2.308 | 2.308 | 3.471 | 1.04 | 1.04 | 1.03 |

### Limits

A mass's error bar is its largest change when a tenth of the k-points is left out of the fit. That covers the sampling alone, and not the functional or the model. Two of the holes' bands meet within 0.1 eV of the edge. The series rounds such a crossing, which can move the mass by more than its error bar. The 4f electrons are held in the core, so their levels and moments, which may trap or scatter carriers, are left out. No Boltzmann mobility is given for holes. The holes' conductivity mass is over 3 electron masses, so they would go only about an atomic spacing between collisions, and band transport doesn't describe them. No Boltzmann mobility is given for electrons. It would need the static permittivity and the elastic constants of this cell from DFT. Whether the crystal can be doped is a question for its defects.

## Thermoelectric transport in ErAs3O9 (S6)

The bands are VASP's, in r²SCAN, with a Hubbard U where the polymorph has one.

The values are those of state S6, which stands for the polymorph. The bands, and any rates of scattering, are those of the calculation of the carriers.

### From the bands alone

The Seebeck coefficient S is the mean entropy that a carrier takes with it, over its charge. It depends on how the time between collisions changes with energy, and not on its size, so with few carriers, all of one kind, the bands nearly settle it. Rigid bands are filled to each doping. Two simple models show how much it hangs on the scattering: one time for all carriers, and a rate in proportion to the density of states, as sound waves give. σ/τ is the conductivity for each second of that one time. A mean S is tr(σS)/tr σ, in which each direction counts by its conductivity, so off-diagonal terms can put it outside the three entries shown. The second model's rate can turn the sign of S, which is that model's doing and no prediction. Where heat excites about as many carriers as the doping gives, electrons and holes cancel in S, which then hangs on the gap and on the ratio of their times.

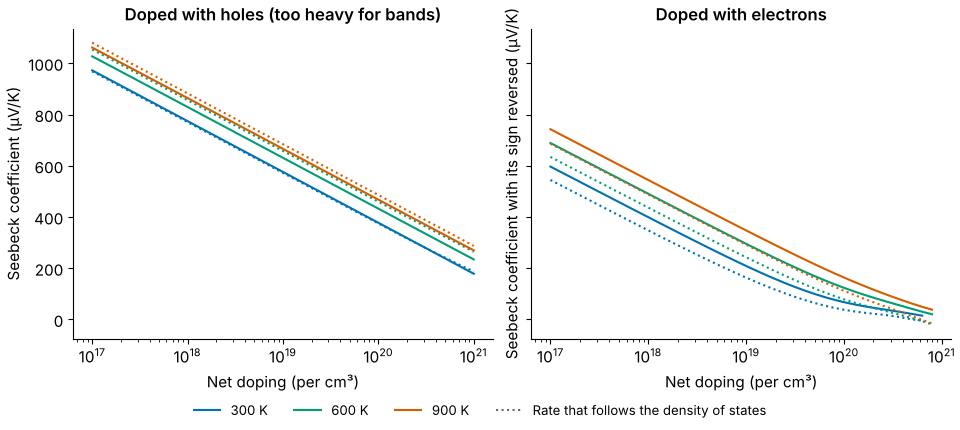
The Seebeck coefficient of ErAs3O9 (S6) from its bands alone, for grains side by side. Solid lines give every carrier the same time between collisions, and dotted ones a rate of scattering in proportion to the density of states. Where the carriers are too heavy for bands, the values are only formal.

With holes, which are too heavy for band transport, so that these are formal values, BoltzTraP2's sums give the following, with S in μV/K:

| T (K) | Net doping per cm³ | Fermi level into the band (eV) | S xx | S yy | S zz | Mean S | Mean S in the second model | σ/τ (S/(m s)) |
| --- | --- | --- | --- | --- | --- | --- | --- | --- |
| 300 | 10¹⁷ | −0.255 | +964 | +964 | +1031 | +973 | +968 | 1.20×10¹⁴ |
| 300 | 3×10¹⁷ | −0.227 | +870 | +870 | +936 | +878 | +874 | 3.60×10¹⁴ |
| 300 | 10¹⁸ | −0.196 | +766 | +766 | +833 | +774 | +770 | 1.20×10¹⁵ |
| 300 | 3×10¹⁸ | −0.167 | +672 | +672 | +738 | +680 | +676 | 3.60×10¹⁵ |
| 300 | 10¹⁹ | −0.136 | +568 | +568 | +634 | +576 | +572 | 1.20×10¹⁶ |
| 300 | 3×10¹⁹ | −0.108 | +473 | +473 | +539 | +481 | +478 | 3.58×10¹⁶ |
| 300 | 10²⁰ | −0.076 | +369 | +369 | +436 | +377 | +375 | 1.18×10¹⁷ |
| 300 | 3×10²⁰ | −0.047 | +274 | +274 | +341 | +283 | +283 | 3.43×10¹⁷ |
| 300 | 10²¹ | −0.012 | +169 | +169 | +236 | +178 | +188 | 1.03×10¹⁸ |
| 600 | 10¹⁷ | −0.549 | +1022 | +1022 | +1053 | +1027 | +1054 | 7.13×10¹³ |
| 600 | 3×10¹⁷ | −0.493 | +928 | +928 | +958 | +933 | +960 | 2.14×10¹⁴ |
| 600 | 10¹⁸ | −0.430 | +824 | +824 | +855 | +829 | +856 | 7.14×10¹⁴ |
| 600 | 3×10¹⁸ | −0.374 | +729 | +729 | +760 | +735 | +761 | 2.14×10¹⁵ |
| 600 | 10¹⁹ | −0.311 | +626 | +626 | +657 | +631 | +658 | 7.13×10¹⁵ |
| 600 | 3×10¹⁹ | −0.254 | +531 | +531 | +562 | +536 | +563 | 2.14×10¹⁶ |
| 600 | 10²⁰ | −0.192 | +427 | +427 | +458 | +433 | +460 | 7.09×10¹⁶ |
| 600 | 3×10²⁰ | −0.134 | +333 | +333 | +363 | +338 | +366 | 2.09×10¹⁷ |
| 600 | 10²¹ | −0.067 | +229 | +229 | +256 | +234 | +264 | 6.61×10¹⁷ |
| 900 | 10¹⁷ | −0.853 | +1060 | +1060 | +1067 | +1061 | +1080 | 5.58×10¹³ |
| 900 | 3×10¹⁷ | −0.768 | +966 | +966 | +974 | +967 | +986 | 1.67×10¹⁴ |
| 900 | 10¹⁸ | −0.674 | +862 | +862 | +872 | +864 | +882 | 5.58×10¹⁴ |
| 900 | 3×10¹⁸ | −0.589 | +768 | +768 | +777 | +770 | +788 | 1.68×10¹⁵ |
| 900 | 10¹⁹ | −0.496 | +664 | +664 | +674 | +666 | +684 | 5.58×10¹⁵ |
| 900 | 3×10¹⁹ | −0.410 | +570 | +570 | +579 | +571 | +590 | 1.67×10¹⁶ |
| 900 | 10²⁰ | −0.317 | +466 | +466 | +475 | +468 | +486 | 5.56×10¹⁶ |
| 900 | 3×10²⁰ | −0.230 | +371 | +371 | +380 | +373 | +391 | 1.65×10¹⁷ |
| 900 | 10²¹ | −0.132 | +269 | +269 | +275 | +270 | +287 | 5.33×10¹⁷ |

With four different tenths of the k-points left out of the fit, the mean S at 300 K and 10¹⁹ holes per cm³ is +575.8, +576.3, +574.2 and +576.2.

With electrons, BoltzTraP2's sums give the following, with S in μV/K:

| T (K) | Net doping per cm³ | Fermi level into the band (eV) | S xx | S yy | S zz | Mean S | Mean S in the second model | σ/τ (S/(m s)) |
| --- | --- | --- | --- | --- | --- | --- | --- | --- |
| 300 | 10¹⁷ | −0.115 | −597 | −597 | −596 | −597 | −545 | 5.72×10¹⁵ |
| 300 | 3×10¹⁷ | −0.086 | −502 | −502 | −502 | −502 | −450 | 1.71×10¹⁶ |
| 300 | 10¹⁸ | −0.054 | −399 | −399 | −399 | −399 | −348 | 5.71×10¹⁶ |
| 300 | 3×10¹⁸ | −0.024 | −307 | −307 | −306 | −306 | −257 | 1.71×10¹⁷ |
| 300 | 10¹⁹ | +0.014 | −209 | −209 | −208 | −209 | −163 | 5.65×10¹⁷ |
| 300 | 3×10¹⁹ | +0.062 | −130 | −130 | −129 | −130 | −91 | 1.66×10¹⁸ |
| 300 | 10²⁰ | +0.150 | −68 | −68 | −66 | −68 | −38 | 5.13×10¹⁸ |
| 300 | 3×10²⁰ | +0.296 | −36 | −36 | −34 | −35 | −15 | 1.35×10¹⁹ |
| 600 | 10¹⁷ | −0.286 | −690 | −690 | −686 | −689 | −635 | 5.35×10¹⁵ |
| 600 | 3×10¹⁷ | −0.229 | −595 | −595 | −592 | −594 | −540 | 1.61×10¹⁶ |
| 600 | 10¹⁸ | −0.166 | −492 | −492 | −488 | −491 | −437 | 5.35×10¹⁶ |
| 600 | 3×10¹⁸ | −0.108 | −398 | −398 | −394 | −397 | −343 | 1.60×10¹⁷ |
| 600 | 10¹⁹ | −0.041 | −296 | −296 | −293 | −295 | −243 | 5.31×10¹⁷ |
| 600 | 3×10¹⁹ | +0.029 | −208 | −208 | −204 | −207 | −157 | 1.56×10¹⁸ |
| 600 | 10²⁰ | +0.133 | −125 | −125 | −120 | −124 | −79 | 4.93×10¹⁸ |
| 600 | 3×10²⁰ | +0.285 | −68 | −68 | −56 | −65 | −28 | 1.30×10¹⁹ |
| 900 | 10¹⁷ | −0.481 | −745 | −745 | −736 | −743 | −686 | 4.95×10¹⁵ |
| 900 | 3×10¹⁷ | −0.395 | −650 | −650 | −642 | −648 | −591 | 1.48×10¹⁶ |
| 900 | 10¹⁸ | −0.302 | −546 | −546 | −538 | −544 | −488 | 4.94×10¹⁶ |
| 900 | 3×10¹⁸ | −0.215 | −452 | −452 | −444 | −450 | −394 | 1.48×10¹⁷ |
| 900 | 10¹⁹ | −0.118 | −350 | −350 | −341 | −348 | −292 | 4.90×10¹⁷ |
| 900 | 3×10¹⁹ | −0.023 | −259 | −259 | −249 | −256 | −202 | 1.45×10¹⁸ |
| 900 | 10²⁰ | +0.102 | −167 | −167 | −155 | −164 | −112 | 4.58×10¹⁸ |
| 900 | 3×10²⁰ | +0.263 | −96 | −96 | −75 | −91 | −43 | 1.19×10¹⁹ |

With four different tenths of the k-points left out of the fit, the mean S at 300 K and 10¹⁹ electrons per cm³ is −208.4, −209.3, −208.8 and −208.8.

### Limits

The error bar on a Seebeck coefficient from the bands alone is its largest change when a tenth of the k-points is left out of the fit. That covers the sampling alone, and not the functional or the model. Two of the holes' bands meet within 0.1 eV of the edge. The series rounds such a crossing, which can move the mass by more than its error bar. The 4f electrons are held in the core, so their levels and moments, which may trap or scatter carriers, are left out. No power factor is given for holes. The holes' conductivity mass is over 3 electron masses, so they would go only about an atomic spacing between collisions, and band transport doesn't describe them. No power factor is given for electrons. It would need the static permittivity and the elastic constants of this cell from DFT. The holes are so heavy that they may hop, and the Seebeck coefficient of a band then doesn't apply. The bands are taken as rigid, and as they are at 0 K. Whether the crystal can be doped so far, or survives these temperatures, isn't decided here.
